# Simulated properties of Sc2SnI8, polymorph F2

The nominal charges in Sc2SnI8 are Sc +3, Sn +2 and I -1. A structure search gave the polymorphs and their orderings their names. “The learned potential” is the interatomic potential of that search. Our DFT code, like VASP, is a plane-wave DFT code. These logs supplement a report on the compound, whose other calculations supply the inputs that aren't derived here.

F2-1, one ordering of polymorph F2, as relaxed in r²SCAN+rVV10 with no U, in fractional coordinates:
P-1; a 7.373, b 14.558, c 17.154, α 72.8, β 89.9, γ 80.4
Sc 2i 0.249 0.997 0.801
Sc 2i 0.246 0.497 0.801
Sc 2i 0.750 0.501 0.441
Sc 2i 0.750 0.000 0.441
Sn 2i 0.253 0.503 0.074
Sn 2i 0.251 0.001 0.075
I 2i 0.357 0.126 0.886
I 2i 0.050 0.627 0.885
I 2i 0.859 0.131 0.048
I 2i 0.565 0.632 0.048
I 2i 0.469 0.379 0.475
I 2i 0.113 0.880 0.473
I 2i 0.966 0.379 0.585
I 2i 0.612 0.877 0.585
I 2i 0.137 0.877 0.710
I 2i 0.441 0.377 0.711
I 2i 0.528 0.618 0.774
I 2i 0.889 0.120 0.772
I 2i 0.036 0.624 0.167
I 2i 0.389 0.124 0.166
I 2i 0.636 0.881 0.349
I 2i 0.944 0.380 0.349
Sc has 6 I at 2.88–2.91 Å; Sn has 6 I at 2.99–3.42 Å.
By those neighbours, the Sc polyhedra share edges with one another and form chains; the Sn polyhedra share edges with one another and form chains. All the bonds between cations and anions together form sheets.

A calculation below may use another cell or other axes, or relax the structure again.

## Charges and bonding of Sc2SnI8 in polymorph F2

Values are for ordering F2-1 (P-1) alone. It stands for 100% of this polymorph's weight at 300 K, which includes any orderings that have no DFT of their own.

Bader's analysis divides space at the surfaces across which the electron density has no gradient, so that each nucleus has a basin. The basins were found in the density of all electrons, rebuilt from the projector-augmented waves, with the weights of Yu and Trinkle in critic2. The smooth valence density was then added up in them, since a grid can't resolve the cusps at the nuclei.

The cell has 44 atoms, and these vectors in Å, which fix the axes x, y and z and all fractional coordinates: a₁ = (7.3734, -0.0025, -0.0004); a₂ = (2.4272, 14.3543, 0.0001); a₃ = (0.0380, 5.1317, 16.3685). The density is that of r²SCAN+rVV10 in VASP at 600 eV, on a 3×2×1 mesh of k-points, and is tabulated on a grid of 108×216×250 points.

```
       N       E                     dE             d eps       ncg     rms          rms(c)
DAV:   1    -0.103727372950E+04   -0.10373E+04   -0.12660E+01  3160   0.176E+01    0.761E+00
DAV:   2    -0.103667535511E+04    0.59837E+00   -0.22641E+00  3568   0.968E+00    0.445E+00
DAV:   3    -0.103675098214E+04   -0.75627E-01   -0.67818E-01  3584   0.338E+00    0.212E+00
DAV:   4    -0.103675141254E+04   -0.43040E-03   -0.14124E-01  3568   0.306E+00    0.904E-01
DAV:   5    -0.103675044058E+04    0.97197E-03   -0.31230E-02  3480   0.111E+00    0.161E-01
DAV:   6    -0.103675054544E+04   -0.10486E-03   -0.44242E-03  3384   0.508E-01    0.169E-01
DAV:   7    -0.103675068052E+04   -0.13508E-03   -0.12863E-03  3016   0.261E-01    0.153E-01
DAV:   8    -0.103675070404E+04   -0.23525E-04   -0.33783E-04  2504   0.152E-01    0.167E-01
DAV:   9    -0.103675075066E+04   -0.46623E-04   -0.23225E-04  2488   0.964E-02    0.231E-01
DAV:  10    -0.103675323519E+04   -0.24845E-02   -0.82397E-03  3032   0.232E-01    0.109E+00
DAV:  11    -0.103675578062E+04   -0.25454E-02   -0.49804E-03  3376   0.200E-01    0.155E+00
DAV:  12    -0.103675104260E+04    0.47380E-02   -0.84570E-03  3104   0.276E-01    0.692E-01
DAV:  13    -0.103675061981E+04    0.42278E-03   -0.15924E-02  3016   0.327E-01    0.628E-01
DAV:  14    -0.103675079183E+04   -0.17201E-03   -0.29741E-03  3392   0.250E-01    0.565E-01
DAV:  15    -0.103675070049E+04    0.91340E-04   -0.27663E-04  2776   0.119E-01    0.496E-01
DAV:  16    -0.103675053119E+04    0.16930E-03   -0.85185E-05  2016   0.683E-02    0.396E-01
DAV:  17    -0.103675016140E+04    0.36979E-03   -0.22330E-03  2776   0.116E-01    0.872E-02
DAV:  18    -0.103675018986E+04   -0.28467E-04   -0.41299E-04  2880   0.836E-02    0.913E-02
DAV:  19    -0.103675017509E+04    0.14775E-04   -0.14705E-04  2408   0.472E-02    0.418E-02
DAV:  20    -0.103675016851E+04    0.65741E-05   -0.11972E-05  1368   0.482E-02
   1 F= -.10367502E+04 E0= -.10367502E+04  d E =-.222629E-35
```

This is critic2's table, with the atoms in order of atomic number. Volumes are in bohr³, each of 0.14818 Å³. The last column has the valence electrons in each basin, and the columns cp, ncp and mult, which label the sites, aren't used. Nor are Pop and Lap, the sums of the whole density and its Laplacian, which the cusps spoil.

```
* Integrated atomic properties
# Integrable properties 1 to 4
# Id   cp   ncp   Name  Z   mult     Volume            Pop             Lap          electrons
  1    1    1      Sc   21  --   7.86504310E+01  1.88377187E+01 -3.97379105E-01  9.22560800E+00
  2    2    2      Sc   21  --   7.86737475E+01  1.83424831E+01 -1.79816014E-01  9.22596106E+00
  3    3    2      Sc   21  --   7.86737475E+01  1.83424831E+01 -1.79816013E-01  9.22596106E+00
  4    4    1      Sc   21  --   7.86504310E+01  1.88377187E+01 -3.97379104E-01  9.22560800E+00
  5    5    3      Sc   21  --   7.85421230E+01  2.08938881E+01  3.21720671E-01  9.21691474E+00
  6    6    4      Sc   21  --   7.86267080E+01  2.10571288E+01 -1.67914538E-01  9.21749451E+00
  7    7    4      Sc   21  --   7.86267080E+01  2.10571288E+01 -1.67914538E-01  9.21749451E+00
  8    8    3      Sc   21  --   7.85421230E+01  2.08938881E+01  3.21720671E-01  9.21691474E+00
  9    9    5      Sn   50  --   1.71390372E+02  4.72361225E+01 -1.35766961E-01  1.30384812E+01
  10   10   6      Sn   50  --   1.71550891E+02  4.81415810E+01 -4.07594205E+00  1.30373119E+01
  11   11   6      Sn   50  --   1.71550891E+02  4.81415810E+01 -4.07594206E+00  1.30373119E+01
  12   12   5      Sn   50  --   1.71390372E+02  4.72361225E+01 -1.35766960E-01  1.30384812E+01
  13   13   7      I    53  --   3.11522147E+02  5.11720994E+01 -2.40545819E+00  7.54020045E+00
  14   14   8      I    53  --   3.18051117E+02  5.14661685E+01 -1.92712708E+00  7.54081840E+00
  15   15   9      I    53  --   3.24670927E+02  5.21499345E+01  1.63167993E+00  7.54813822E+00
  16   16   10     I    53  --   3.22055180E+02  5.23570588E+01 -4.51702410E-03  7.54626007E+00
  17   17   11     I    53  --   3.26824883E+02  5.16263926E+01 -2.09462997E-02  7.59562185E+00
  18   18   12     I    53  --   3.22306621E+02  5.23258646E+01 -2.52722002E+01  7.59434588E+00
  19   19   13     I    53  --   3.23665459E+02  5.18536340E+01  1.10941122E+00  7.59306461E+00
  20   20   14     I    53  --   3.29892406E+02  5.19337209E+01 -5.24028889E-01  7.59536984E+00
  21   21   15     I    53  --   3.19211383E+02  5.16295200E+01  1.73384760E+00  7.59641021E+00
  22   22   16     I    53  --   3.23686340E+02  5.13616240E+01  2.19484251E+00  7.59543152E+00
  23   23   17     I    53  --   3.27366869E+02  5.17868493E+01 -1.06996623E+00  7.52264041E+00
  24   24   18     I    53  --   3.31937190E+02  1.17215297E+02  5.50062598E+01  7.52493301E+00
  25   25   19     I    53  --   3.29786503E+02  5.24714669E+01 -3.05742376E+01  7.52641131E+00
  26   26   20     I    53  --   3.32646460E+02  5.26484455E+01  1.78867912E+00  7.52890308E+00
  27   27   21     I    53  --   3.20986026E+02  5.18081910E+01  1.25030142E+00  7.59609950E+00
  28   28   22     I    53  --   3.23799559E+02  5.31376000E+01  1.71855771E+00  7.59358130E+00
  29   29   20     I    53  --   3.32646460E+02  5.26484455E+01  1.78867912E+00  7.52890308E+00
  30   30   19     I    53  --   3.29786503E+02  5.24714669E+01 -3.05742376E+01  7.52641131E+00
  31   31   18     I    53  --   3.31937190E+02  1.17215297E+02  5.50062599E+01  7.52493301E+00
  32   32   17     I    53  --   3.27366869E+02  5.17868493E+01 -1.06996622E+00  7.52264041E+00
  33   33   16     I    53  --   3.23686340E+02  5.13616240E+01  2.19484251E+00  7.59543152E+00
  34   34   15     I    53  --   3.19211383E+02  5.16295200E+01  1.73384763E+00  7.59641021E+00
  35   35   22     I    53  --   3.23799559E+02  5.31376000E+01  1.71855771E+00  7.59358130E+00
  36   36   21     I    53  --   3.20986026E+02  5.18081910E+01  1.25030144E+00  7.59609950E+00
  37   37   10     I    53  --   3.22055180E+02  5.23570588E+01 -4.51702521E-03  7.54626007E+00
  38   38   9      I    53  --   3.24670927E+02  5.21499345E+01  1.63167994E+00  7.54813822E+00
  39   39   12     I    53  --   3.22306621E+02  5.23258646E+01 -2.52722000E+01  7.59434588E+00
  40   40   11     I    53  --   3.26824883E+02  5.16263926E+01 -2.09462993E-02  7.59562185E+00
  41   41   14     I    53  --   3.29892406E+02  5.19337209E+01 -5.24028886E-01  7.59536984E+00
  42   42   13     I    53  --   3.23665459E+02  5.18536340E+01  1.10941122E+00  7.59306461E+00
  43   43   8      I    53  --   3.18051117E+02  5.14661685E+01 -1.92712709E+00  7.54081840E+00
  44   44   7      I    53  --   3.11522147E+02  5.11720994E+01 -2.40545809E+00  7.54020045E+00
------------------------------------------------------------------------------------------------
  Sum                            1.16916867E+04  2.14290558E+03  6.54583054E-11  3.68000002E+02
```

critic2 took 20.9 s, reading the grids included, with 16 threads (AMD EPYC).

The basins hold 368.000 of the cell's 368 valence electrons, and fill 1732.53 of its 1732.53 Å³. An atom's charge is the valence count that the calculation gives it, less the electrons N in its basin. Its radius is that of a sphere of the basin's volume.

| Site | Atoms | Fractional position | Valence | N | Charge (e) | Volume (Å³) | Radius (Å) |
| --- | --- | --- | --- | --- | --- | --- | --- |
| Sc1 | 2 | 0.249 0.997 0.801 | 11 | 9.226 | +1.774 | 11.65 | 1.41 |
| Sc2 | 2 | 0.246 0.497 0.801 | 11 | 9.226 | +1.774 | 11.66 | 1.41 |
| Sc3 | 2 | 0.750 0.501 0.441 | 11 | 9.217 | +1.783 | 11.64 | 1.41 |
| Sc4 | 2 | 0.750 0.000 0.441 | 11 | 9.217 | +1.783 | 11.65 | 1.41 |
| Sn1 | 2 | 0.253 0.503 0.074 | 14 | 13.039 | +0.961 | 25.40 | 1.82 |
| Sn2 | 2 | 0.251 0.001 0.075 | 14 | 13.037 | +0.963 | 25.42 | 1.82 |
| I1 | 2 | 0.357 0.126 0.886 | 7 | 7.540 | -0.540 | 46.16 | 2.23 |
| I2 | 2 | 0.050 0.627 0.885 | 7 | 7.541 | -0.541 | 47.13 | 2.24 |
| I3 | 2 | 0.859 0.131 0.048 | 7 | 7.548 | -0.548 | 48.11 | 2.26 |
| I4 | 2 | 0.565 0.632 0.048 | 7 | 7.546 | -0.546 | 47.72 | 2.25 |
| I5 | 2 | 0.469 0.379 0.475 | 7 | 7.596 | -0.596 | 48.43 | 2.26 |
| I6 | 2 | 0.113 0.880 0.473 | 7 | 7.594 | -0.594 | 47.76 | 2.25 |
| I7 | 2 | 0.966 0.379 0.585 | 7 | 7.593 | -0.593 | 47.96 | 2.25 |
| I8 | 2 | 0.612 0.877 0.585 | 7 | 7.595 | -0.595 | 48.88 | 2.27 |
| I9 | 2 | 0.137 0.877 0.710 | 7 | 7.596 | -0.596 | 47.30 | 2.24 |
| I10 | 2 | 0.441 0.377 0.711 | 7 | 7.595 | -0.595 | 47.97 | 2.25 |
| I11 | 2 | 0.528 0.618 0.774 | 7 | 7.523 | -0.523 | 48.51 | 2.26 |
| I12 | 2 | 0.889 0.120 0.772 | 7 | 7.525 | -0.525 | 49.19 | 2.27 |
| I13 | 2 | 0.036 0.624 0.167 | 7 | 7.526 | -0.526 | 48.87 | 2.27 |
| I14 | 2 | 0.389 0.124 0.166 | 7 | 7.529 | -0.529 | 49.29 | 2.27 |
| I15 | 2 | 0.636 0.881 0.349 | 7 | 7.596 | -0.596 | 47.57 | 2.25 |
| I16 | 2 | 0.944 0.380 0.349 | 7 | 7.594 | -0.594 | 47.98 | 2.25 |

For an error bar the charges were found again in r²SCAN with lighter settings: 500 eV, a 2×1×1 mesh, a grid of 90×180×216 points and no rVV10.

```
* Integrated atomic properties
# Integrable properties 1 to 4
# Id   cp   ncp   Name  Z   mult     Volume            Pop             Lap          electrons
  1    1    1      Sc   21  --   7.89009574E+01  1.82310991E+01  5.64344541E-02  9.22536191E+00
  2    2    2      Sc   21  --   7.89336143E+01  1.87682939E+01 -5.51238826E-02  9.22570968E+00
  3    3    2      Sc   21  --   7.89336143E+01  1.87682939E+01 -5.51238826E-02  9.22570968E+00
  4    4    1      Sc   21  --   7.89009574E+01  1.82310991E+01  5.64344541E-02  9.22536191E+00
  5    5    3      Sc   21  --   7.87567724E+01  1.85743534E+01 -8.95696417E-02  9.21552417E+00
  6    6    4      Sc   21  --   7.88323116E+01  1.84890447E+01  2.76505082E-01  9.21593771E+00
  7    7    4      Sc   21  --   7.88323116E+01  1.84890447E+01  2.76505082E-01  9.21593771E+00
  8    8    3      Sc   21  --   7.87567724E+01  1.85743534E+01 -8.95696417E-02  9.21552417E+00
  9    9    5      Sn   50  --   1.71378953E+02  4.71603276E+01 -1.28559532E-01  1.30323810E+01
  10   10   6      Sn   50  --   1.71525744E+02  4.72414253E+01  4.18874815E-01  1.30309591E+01
  11   11   6      Sn   50  --   1.71525744E+02  4.72414253E+01  4.18874815E-01  1.30309591E+01
  12   12   5      Sn   50  --   1.71378953E+02  4.71603276E+01 -1.28559532E-01  1.30323810E+01
  13   13   7      I    53  --   3.11466220E+02  5.31666454E+01 -1.12287736E+00  7.54169239E+00
  14   14   8      I    53  --   3.17992006E+02  5.20445086E+01  1.46340794E+00  7.54237717E+00
  15   15   9      I    53  --   3.24679852E+02  5.10789171E+01 -1.60604703E+00  7.54964651E+00
  16   16   10     I    53  --   3.22107215E+02  5.16181287E+01  7.03417959E-01  7.54837747E+00
  17   17   11     I    53  --   3.26663751E+02  5.19129646E+01  3.42496690E+00  7.59645168E+00
  18   18   12     I    53  --   3.22134010E+02  5.18037577E+01 -3.74763260E+00  7.59502786E+00
  19   19   13     I    53  --   3.23580554E+02  5.26208155E+01 -3.06341123E-01  7.59392250E+00
  20   20   14     I    53  --   3.29810140E+02  5.29892886E+01 -1.24673503E+00  7.59602564E+00
  21   21   15     I    53  --   3.19243215E+02  5.14663116E+01  3.54844784E+00  7.59710845E+00
  22   22   16     I    53  --   3.23724826E+02  5.06637361E+01 -8.64120285E-01  7.59605858E+00
  23   23   17     I    53  --   3.27275010E+02  5.05527197E+01 -2.61764860E-01  7.52375561E+00
  24   24   18     I    53  --   3.31830894E+02  5.18796789E+01  2.10113217E+00  7.52541724E+00
  25   25   19     I    53  --   3.29642969E+02  5.17363610E+01  2.32645297E-01  7.52753295E+00
  26   26   20     I    53  --   3.32491308E+02  5.23943970E+01  3.87441230E-01  7.52969741E+00
  27   27   21     I    53  --   3.21017330E+02  5.10208146E+01 -5.01615788E-01  7.59663391E+00
  28   28   22     I    53  --   3.23855688E+02  5.15495551E+01 -2.68288656E+00  7.59440146E+00
  29   29   20     I    53  --   3.32491308E+02  5.23943970E+01  3.87441230E-01  7.52969741E+00
  30   30   19     I    53  --   3.29642969E+02  5.17363610E+01  2.32645296E-01  7.52753295E+00
  31   31   18     I    53  --   3.31830894E+02  5.18796789E+01  2.10113217E+00  7.52541724E+00
  32   32   17     I    53  --   3.27275010E+02  5.05527197E+01 -2.61764859E-01  7.52375561E+00
  33   33   16     I    53  --   3.23724826E+02  5.06637361E+01 -8.64120285E-01  7.59605858E+00
  34   34   15     I    53  --   3.19243215E+02  5.14663116E+01  3.54844784E+00  7.59710845E+00
  35   35   22     I    53  --   3.23855688E+02  5.15495551E+01 -2.68288656E+00  7.59440146E+00
  36   36   21     I    53  --   3.21017330E+02  5.10208146E+01 -5.01615787E-01  7.59663391E+00
  37   37   10     I    53  --   3.22107215E+02  5.16181287E+01  7.03417959E-01  7.54837747E+00
  38   38   9      I    53  --   3.24679852E+02  5.10789171E+01 -1.60604703E+00  7.54964651E+00
  39   39   12     I    53  --   3.22134010E+02  5.18037577E+01 -3.74763260E+00  7.59502786E+00
  40   40   11     I    53  --   3.26663751E+02  5.19129646E+01  3.42496690E+00  7.59645168E+00
  41   41   14     I    53  --   3.29810140E+02  5.29892886E+01 -1.24673503E+00  7.59602564E+00
  42   42   13     I    53  --   3.23580554E+02  5.26208155E+01 -3.06341125E-01  7.59392250E+00
  43   43   8      I    53  --   3.17992006E+02  5.20445086E+01  1.46340794E+00  7.54237717E+00
  44   44   7      I    53  --   3.11466220E+02  5.31666454E+01 -1.12287736E+00  7.54169239E+00
------------------------------------------------------------------------------------------------
  Sum                            1.16916867E+04  1.99392629E+03 -1.92781346E-11  3.68000001E+02
```

critic2 took 11.0 s, reading the grids included, with 16 threads (Intel(R) Xeon(R) Processor @ 2.80GHz).

Then they were found with those settings in the hybrid HSE06.

```
       N       E                     dE             d eps       ncg     rms          rms(c)
DAV:   1    -0.214550453574E+03   -0.21455E+03   -0.91892E+00  1552   0.142E+01    0.164E+00
DAV:   2    -0.214679367503E+03   -0.12891E+00   -0.16730E+00  1856   0.635E+00    0.149E+00
DAV:   3    -0.214656884758E+03    0.22483E-01   -0.27107E-01  1744   0.331E+00    0.109E+00
DAV:   4    -0.214657782009E+03   -0.89725E-03   -0.84875E-02  1664   0.161E+00    0.822E-01
DAV:   5    -0.214660477187E+03   -0.26952E-02   -0.23971E-02  1448   0.114E+00    0.641E-01
DAV:   6    -0.214660759574E+03   -0.28239E-03   -0.65345E-03  1112   0.608E-01    0.496E-01
DAV:   7    -0.214660514328E+03    0.24525E-03   -0.16127E-03   784   0.445E-01    0.377E-01
DAV:   8    -0.214660533878E+03   -0.19549E-04   -0.26024E-03   800   0.392E-01    0.286E-01
DAV:   9    -0.214660579745E+03   -0.45868E-04   -0.11155E-03   752   0.395E-01    0.217E-01
DAV:  10    -0.214660650041E+03   -0.70296E-04   -0.10543E-03   752   0.403E-01    0.165E-01
DAV:  11    -0.214660746748E+03   -0.96707E-04   -0.10482E-03   752   0.373E-01    0.125E-01
DAV:  12    -0.214660855783E+03   -0.10904E-03   -0.98746E-04   752   0.390E-01    0.947E-02
DAV:  13    -0.214660967147E+03   -0.11136E-03   -0.93594E-04   752   0.349E-01    0.718E-02
DAV:  14    -0.214661071991E+03   -0.10484E-03   -0.83867E-04   728   0.365E-01
   1 F= -.21466107E+03 E0= -.21466107E+03  d E =-.930426E-11
```

```
* Integrated atomic properties
# Integrable properties 1 to 4
# Id   cp   ncp   Name  Z   mult     Volume            Pop             Lap          electrons
  1    1    1      Sc   21  --   7.84139746E+01  1.81784834E+01  5.44208100E-02  9.17312541E+00
  2    2    2      Sc   21  --   7.84603364E+01  1.87159863E+01 -5.64259371E-02  9.17377222E+00
  3    3    2      Sc   21  --   7.84590953E+01  1.87159669E+01 -5.64514426E-02  9.17378192E+00
  4    4    1      Sc   21  --   7.84115645E+01  1.81783606E+01  5.43463266E-02  9.17303380E+00
  5    5    3      Sc   21  --   7.83115124E+01  1.85239246E+01 -8.67377922E-02  9.16545123E+00
  6    6    4      Sc   21  --   7.83811468E+01  1.84384057E+01  2.67687576E-01  9.16566998E+00
  7    7    4      Sc   21  --   7.83816911E+01  1.84384609E+01  2.67770008E-01  9.16571729E+00
  8    8    3      Sc   21  --   7.83113470E+01  1.85239408E+01 -8.66752465E-02  9.16545003E+00
  9    9    5      Sn   50  --   1.70219929E+02  4.71264868E+01 -1.29722864E-01  1.29986273E+01
  10   10   6      Sn   50  --   1.70358944E+02  4.72075310E+01  3.35284884E-01  1.29971358E+01
  11   11   6      Sn   50  --   1.70359220E+02  4.72073350E+01  3.35299565E-01  1.29971312E+01
  12   12   5      Sn   50  --   1.70220680E+02  4.71263326E+01 -1.29736983E-01  1.29986339E+01
  13   13   7      I    53  --   3.11931593E+02  5.31867390E+01 -1.29917680E+00  7.56164786E+00
  14   14   8      I    53  --   3.18557197E+02  5.20646955E+01  1.35088210E+00  7.56247287E+00
  15   15   9      I    53  --   3.25248414E+02  5.10988981E+01 -1.47153551E+00  7.56958656E+00
  16   16   10     I    53  --   3.22702044E+02  5.16384957E+01  8.50501869E-01  7.56871816E+00
  17   17   11     I    53  --   3.26838648E+02  5.19298080E+01  3.34564618E+00  7.61315524E+00
  18   18   12     I    53  --   3.22232729E+02  5.18204015E+01 -3.57320953E+00  7.61144716E+00
  19   19   13     I    53  --   3.23687521E+02  5.26375107E+01 -5.71172616E-01  7.61040885E+00
  20   20   14     I    53  --   3.29953858E+02  5.30056117E+01 -1.51983724E+00  7.61234098E+00
  21   21   15     I    53  --   3.19267840E+02  5.14821857E+01  3.45348775E+00  7.61271612E+00
  22   22   16     I    53  --   3.23821467E+02  5.06796015E+01 -9.46515956E-01  7.61186051E+00
  23   23   17     I    53  --   3.27529268E+02  5.05684583E+01 -8.12054508E-02  7.53928255E+00
  24   24   18     I    53  --   3.32153803E+02  5.18954307E+01  2.19835580E+00  7.54123825E+00
  25   25   19     I    53  --   3.29937501E+02  5.17520981E+01  3.49109527E-01  7.54329397E+00
  26   26   20     I    53  --   3.32772117E+02  5.24099319E+01  4.01425194E-01  7.54519833E+00
  27   27   21     I    53  --   3.21105969E+02  5.10368754E+01 -3.06408662E-01  7.61256117E+00
  28   28   22     I    53  --   3.23955978E+02  5.15655598E+01 -2.56512392E+00  7.61028353E+00
  29   29   20     I    53  --   3.32773989E+02  5.24098621E+01  4.01137599E-01  7.54520290E+00
  30   30   19     I    53  --   3.29937712E+02  5.17520997E+01  3.49214904E-01  7.54329708E+00
  31   31   18     I    53  --   3.32152738E+02  5.18954337E+01  2.19823694E+00  7.54122026E+00
  32   32   17     I    53  --   3.27530187E+02  5.05684247E+01 -8.07070618E-02  7.53927382E+00
  33   33   16     I    53  --   3.23822415E+02  5.06795954E+01 -9.46215242E-01  7.61185812E+00
  34   34   15     I    53  --   3.19271412E+02  5.14822259E+01  3.45210691E+00  7.61280132E+00
  35   35   22     I    53  --   3.23955858E+02  5.15656391E+01 -2.56645339E+00  7.61029674E+00
  36   36   21     I    53  --   3.21104525E+02  5.10368061E+01 -3.05688670E-01  7.61251596E+00
  37   37   10     I    53  --   3.22702398E+02  5.16385255E+01  8.49913026E-01  7.56872860E+00
  38   38   9      I    53  --   3.25248333E+02  5.10987923E+01 -1.47133985E+00  7.56956685E+00
  39   39   12     I    53  --   3.22232474E+02  5.18204591E+01 -3.57284389E+00  7.61150004E+00
  40   40   11     I    53  --   3.26839069E+02  5.19297787E+01  3.34682893E+00  7.61312389E+00
  41   41   14     I    53  --   3.29954239E+02  5.30055401E+01 -1.51981751E+00  7.61229966E+00
  42   42   13     I    53  --   3.23686264E+02  5.26375037E+01 -5.70345444E-01  7.61039690E+00
  43   43   8      I    53  --   3.18557924E+02  5.20646520E+01  1.35095235E+00  7.56248788E+00
  44   44   7      I    53  --   3.11931755E+02  5.31868427E+01 -1.29926122E+00  7.56168864E+00
------------------------------------------------------------------------------------------------
  Sum                            1.16916867E+04  1.99392570E+03  9.30477917E-12  3.68000001E+02
```

The error bar is the root of the sum of the squares of the two changes in each element's mean. It covers the settings and the choice between these two functionals, and not the choice of how to divide space.

| Element | First run (e) | Lighter settings (e) | HSE06 (e) | ± |
| --- | --- | --- | --- | --- |
| Sc | +1.778 | +1.779 | +1.830 | 0.051 |
| Sn | +0.962 | +0.968 | +1.002 | 0.034 |
| I | -0.565 | -0.566 | -0.583 | 0.017 |

Hirshfeld's rule divides space otherwise. It shares the density at each point among the atoms in proportion to their free, neutral densities, and usually gives smaller charges. Here it was applied to the smooth valence density of the first run.

```
* Integrated atomic properties
# Integrable properties 1 to 4
# Id   cp   ncp   Name  Z   mult     Volume            Pop             Lap          electrons
  1    1    1      Sc   21  --   1.95728873E+02  2.04199323E+01  2.18510851E+00  1.07260867E+01
  2    2    2      Sc   21  --   1.94535557E+02  1.99244975E+01  2.18861907E+00  1.07261133E+01
  3    3    2      Sc   21  --   1.94535557E+02  1.99244975E+01  2.18861907E+00  1.07261133E+01
  4    4    1      Sc   21  --   1.95728873E+02  2.04199323E+01  2.18510851E+00  1.07260867E+01
  5    5    3      Sc   21  --   1.96211948E+02  2.24624764E+01  2.14330976E+00  1.07040226E+01
  6    6    4      Sc   21  --   1.97185476E+02  2.26252617E+01  2.13984946E+00  1.07042480E+01
  7    7    4      Sc   21  --   1.97185476E+02  2.26252617E+01  2.13984946E+00  1.07042480E+01
  8    8    3      Sc   21  --   1.96211948E+02  2.24624764E+01  2.14330976E+00  1.07040226E+01
  9    9    5      Sn   50  --   2.39818393E+02  4.79650235E+01  1.02446396E+00  1.37391184E+01
  10   10   6      Sn   50  --   2.42249623E+02  4.88709961E+01  1.02564902E+00  1.37385716E+01
  11   11   6      Sn   50  --   2.42249623E+02  4.88709961E+01  1.02564902E+00  1.37385716E+01
  12   12   5      Sn   50  --   2.39818393E+02  4.79650235E+01  1.02446396E+00  1.37391184E+01
  13   13   7      I    53  --   2.73285054E+02  5.07073335E+01 -6.71602559E-01  7.09667477E+00
  14   14   8      I    53  --   2.79900984E+02  5.10031091E+01 -6.66442264E-01  7.09871476E+00
  15   15   9      I    53  --   2.84567450E+02  5.16868425E+01 -6.70198637E-01  7.10564255E+00
  16   16   10     I    53  --   2.83411097E+02  5.18962913E+01 -6.66589234E-01  7.10630809E+00
  17   17   11     I    53  --   2.86626100E+02  5.11027875E+01 -7.14118405E-01  7.09897618E+00
  18   18   12     I    53  --   2.82856355E+02  5.18022807E+01 -7.14659375E-01  7.09792297E+00
  19   19   13     I    53  --   2.84675139E+02  5.13312833E+01 -7.13591693E-01  7.09787977E+00
  20   20   14     I    53  --   2.90094488E+02  5.14119637E+01 -7.13903748E-01  7.10042887E+00
  21   21   15     I    53  --   2.81110044E+02  5.11067095E+01 -7.11057071E-01  7.10127186E+00
  22   22   16     I    53  --   2.86157005E+02  5.08413918E+01 -7.09396506E-01  7.10261644E+00
  23   23   17     I    53  --   2.92239971E+02  5.13541213E+01 -5.85391637E-01  7.11023931E+00
  24   24   18     I    53  --   2.95922972E+02  1.16783011E+02 -5.85447042E-01  7.11284740E+00
  25   25   19     I    53  --   2.94230690E+02  5.20388741E+01 -5.81776037E-01  7.11417437E+00
  26   26   20     I    53  --   2.96277687E+02  5.22159637E+01 -5.83770342E-01  7.11657068E+00
  27   27   21     I    53  --   2.82595950E+02  5.12852262E+01 -7.10247495E-01  7.10070780E+00
  28   28   22     I    53  --   2.86162487E+02  5.26174120E+01 -7.08807747E-01  7.10086469E+00
  29   29   20     I    53  --   2.96277687E+02  5.22159637E+01 -5.83770342E-01  7.11657068E+00
  30   30   19     I    53  --   2.94230690E+02  5.20388741E+01 -5.81776037E-01  7.11417437E+00
  31   31   18     I    53  --   2.95922972E+02  1.16783011E+02 -5.85447040E-01  7.11284740E+00
  32   32   17     I    53  --   2.92239971E+02  5.13541213E+01 -5.85391637E-01  7.11023931E+00
  33   33   16     I    53  --   2.86157005E+02  5.08413918E+01 -7.09396506E-01  7.10261644E+00
  34   34   15     I    53  --   2.81110044E+02  5.11067095E+01 -7.11057071E-01  7.10127186E+00
  35   35   22     I    53  --   2.86162487E+02  5.26174120E+01 -7.08807747E-01  7.10086469E+00
  36   36   21     I    53  --   2.82595950E+02  5.12852262E+01 -7.10247495E-01  7.10070780E+00
  37   37   10     I    53  --   2.83411097E+02  5.18962913E+01 -6.66589234E-01  7.10630809E+00
  38   38   9      I    53  --   2.84567450E+02  5.16868425E+01 -6.70198637E-01  7.10564255E+00
  39   39   12     I    53  --   2.82856355E+02  5.18022807E+01 -7.14659375E-01  7.09792297E+00
  40   40   11     I    53  --   2.86626100E+02  5.11027875E+01 -7.14118405E-01  7.09897618E+00
  41   41   14     I    53  --   2.90094488E+02  5.14119637E+01 -7.13903748E-01  7.10042887E+00
  42   42   13     I    53  --   2.84675139E+02  5.13312833E+01 -7.13591693E-01  7.09787977E+00
  43   43   8      I    53  --   2.79900984E+02  5.10031091E+01 -6.66442264E-01  7.09871476E+00
  44   44   7      I    53  --   2.73285054E+02  5.07073335E+01 -6.71602559E-01  7.09667477E+00
------------------------------------------------------------------------------------------------
  Sum                            1.16916867E+04  2.14290558E+03 -5.23948884E-10  3.68000002E+02
```

critic2 took 25.5 s, reading the grids included, with 16 threads (AMD EPYC).

| Element | Valence | Mean N | Hirshfeld charge (e) | Bader charge (e) |
| --- | --- | --- | --- | --- |
| Sc | 11 | 10.715 | +0.285 | +1.778 |
| Sn | 14 | 13.739 | +0.261 | +0.962 |
| I | 7 | 7.104 | -0.104 | -0.565 |

The nominal charges are oxidation states that were assumed with the composition, and not calculated, so they need not be this structure's. Against them the mean Bader charges are Sc +1.78 for +3 (59%), Sn +0.96 for +2 (48%) and I -0.56 for -1 (56%).

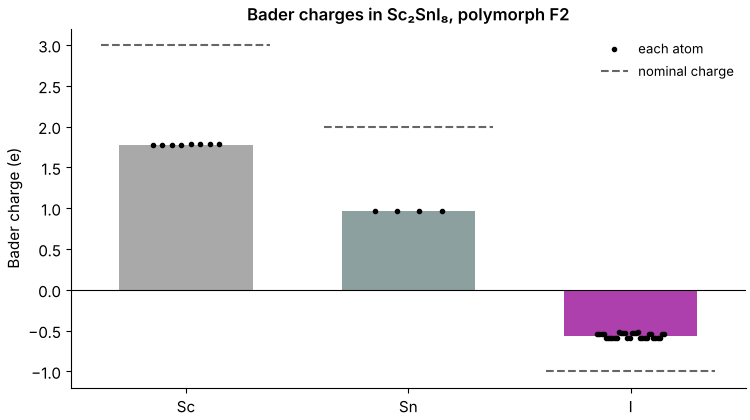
The Bader charge of each atom (dots) and each element's mean (bars), with the assumed nominal charges (dashed).

Neighbours are pairs with no third atom in the sphere that they span, and within 1.2 times either atom's nearest distance, with each distance scaled by the two covalent radii. A contact with under a fifth of the density of the densest one between the same elements is left out, as is one whose line dips twice. Along each pair's straight line the density of all electrons was interpolated, and its least value found. That lies close to the bond critical point of an unbent bond. It is low where closed shells touch, and higher where electrons are shared. Its place divides the distance into two radii.

| Pair | Distance (Å) | In the cell | Least density (e/Å³) | First radius (Å) | Second radius (Å) |
| --- | --- | --- | --- | --- | --- |
| Sc1–I9 | 2.876 | 2 | 0.264 | 1.24 | 1.64 |
| Sc2–I16 | 2.880 | 2 | 0.263 | 1.24 | 1.64 |
| Sc1–I15 | 2.881 | 2 | 0.262 | 1.24 | 1.64 |
| Sc3–I7 | 2.883 | 2 | 0.262 | 1.24 | 1.64 |
| Sc2–I10 | 2.884 | 2 | 0.260 | 1.24 | 1.64 |
| Sc4–I6 | 2.887 | 2 | 0.260 | 1.24 | 1.65 |
| Sc3–I10 | 2.888 | 2 | 0.258 | 1.24 | 1.65 |
| Sc4–I8 | 2.888 | 2 | 0.259 | 1.24 | 1.65 |
| Sc4–I15 | 2.888 | 2 | 0.259 | 1.24 | 1.65 |
| Sc4–I9 | 2.889 | 2 | 0.258 | 1.24 | 1.65 |
| Sc3–I5 | 2.891 | 2 | 0.258 | 1.24 | 1.65 |
| Sc3–I16 | 2.892 | 2 | 0.257 | 1.24 | 1.65 |
| Sc2–I13 | 2.896 | 2 | 0.255 | 1.25 | 1.65 |
| Sc2–I4 | 2.897 | 2 | 0.252 | 1.25 | 1.65 |
| Sc1–I12 | 2.898 | 2 | 0.254 | 1.25 | 1.65 |
| Sc4–I6 | 2.899 | 2 | 0.253 | 1.25 | 1.65 |
| Sc1–I14 | 2.900 | 2 | 0.253 | 1.25 | 1.65 |
| Sc1–I1 | 2.900 | 2 | 0.250 | 1.25 | 1.65 |
| Sc2–I11 | 2.900 | 2 | 0.253 | 1.25 | 1.65 |
| Sc3–I5 | 2.901 | 2 | 0.253 | 1.25 | 1.65 |
| Sc3–I7 | 2.902 | 2 | 0.252 | 1.25 | 1.65 |
| Sc2–I2 | 2.904 | 2 | 0.248 | 1.25 | 1.66 |
| Sc4–I8 | 2.908 | 2 | 0.249 | 1.25 | 1.66 |
| Sc1–I3 | 2.909 | 2 | 0.246 | 1.25 | 1.66 |
| Sn1–I11 | 2.986 | 2 | 0.281 | 1.37 | 1.61 |
| Sn1–I13 | 2.989 | 2 | 0.280 | 1.37 | 1.61 |
| Sn2–I12 | 2.994 | 2 | 0.278 | 1.38 | 1.62 |
| Sn2–I14 | 2.997 | 2 | 0.276 | 1.38 | 1.62 |
| Sn1–I2 | 3.116 | 2 | 0.226 | 1.43 | 1.68 |
| Sn2–I1 | 3.125 | 2 | 0.223 | 1.44 | 1.69 |
| Sn2–I3 | 3.135 | 2 | 0.219 | 1.44 | 1.69 |
| Sn1–I4 | 3.153 | 2 | 0.213 | 1.45 | 1.70 |
| Sn2–I1 | 3.377 | 2 | 0.149 | 1.59 | 1.79 |
| Sn1–I4 | 3.401 | 2 | 0.143 | 1.60 | 1.80 |
| Sn1–I2 | 3.413 | 2 | 0.141 | 1.60 | 1.81 |
| Sn2–I3 | 3.422 | 2 | 0.138 | 1.61 | 1.81 |

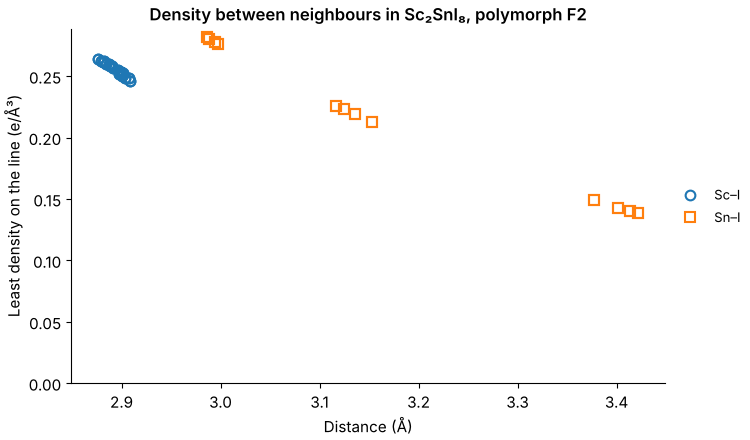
The least electron density on the straight line between each pair of neighbours, against their distance.

This is the density in e/Å³ along the densest contact of each pair of elements, against the share of the way from the first atom to the second.

| Share | Sc–I, 2.88 Å | Sn–I, 2.99 Å |
| --- | --- | --- |
| 0.15 | 7.04 | 17.3 |
| 0.20 | 3.91 | 6.22 |
| 0.25 | 1.76 | 2.11 |
| 0.30 | 0.765 | 0.853 |
| 0.35 | 0.388 | 0.457 |
| 0.40 | 0.275 | 0.321 |
| 0.45 | 0.27 | 0.282 |
| 0.50 | 0.32 | 0.299 |
| 0.55 | 0.412 | 0.36 |
| 0.60 | 0.554 | 0.473 |
| 0.65 | 0.765 | 0.659 |
| 0.70 | 1.14 | 0.984 |
| 0.75 | 2.17 | 1.83 |
| 0.80 | 6.28 | 5.22 |
| 0.85 | 20.9 | 18.4 |

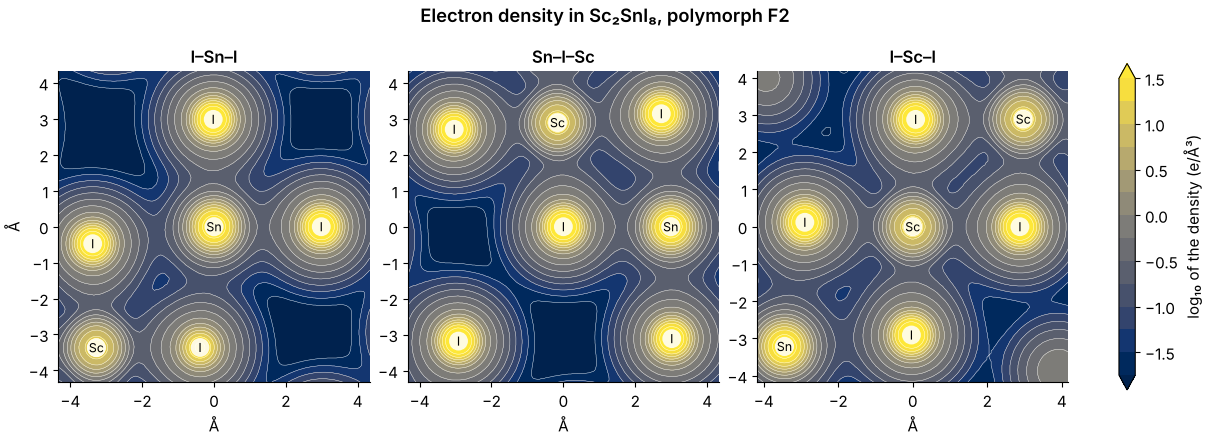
The density of all electrons in planes through I–Sn–I, Sn–I–Sc and I–Sc–I, with contours a quarter of a decade apart. Atoms within 0.35 Å of a plane are labelled.

The electron localisation function, ELF, is near 1 where electrons pair, 0.5 in a uniform gas, and near 0 between closed shells. It was found from the smooth valence orbitals on a grid of 48×90×108 points, so it is only qualitative near a nucleus, and means nothing inside the cores. These are its values along the same lines.

| Share | Sc–I | Sn–I |
| --- | --- | --- |
| 0.25 | 0.80 | 0.24 |
| 0.30 | 0.51 | 0.32 |
| 0.35 | 0.21 | 0.30 |
| 0.40 | 0.17 | 0.30 |
| 0.45 | 0.37 | 0.41 |
| 0.50 | 0.69 | 0.57 |
| 0.55 | 0.83 | 0.71 |
| 0.60 | 0.87 | 0.80 |
| 0.65 | 0.88 | 0.84 |
| 0.70 | 0.86 | 0.84 |
| 0.75 | 0.83 | 0.82 |

| Pair | Mean ELF where the density is least |
| --- | --- |
| Sc–I | 0.26 |
| Sn–I | 0.35 |

Its maxima above 0.6 that lie over 0.45 Å from every nucleus mark bonding pairs, lone pairs, or the closed outer shell of an anion or a cation. One this close to a heavy atom can lie inside its core. In a void with almost no density the function is unreliable. Those over 0.5 Å beyond the nearest atom's covalent radius aren't listed. This is the highest beside each site.

| Nearest site | ELF | Fractional position | Distance (Å) | Next nearest | Its distance (Å) |
| --- | --- | --- | --- | --- | --- |
| I14 | 0.92 | 0.312 0.111 0.213 | 0.98 | Sn2 | 3.30 |
| I13 | 0.91 | 0.125 0.611 0.213 | 0.98 | Sn1 | 3.28 |
| I11 | 0.91 | 0.604 0.600 0.731 | 0.99 | Sc2 | 3.30 |
| I12 | 0.91 | 0.896 0.178 0.787 | 0.96 | Sn2 | 3.29 |
| I9 | 0.91 | 0.000 0.111 0.296 | 1.00 | Sc4 | 3.28 |
| I15 | 0.91 | 0.500 0.889 0.352 | 0.99 | Sc4 | 3.29 |
| I10 | 0.91 | 0.438 0.611 0.296 | 0.95 | Sc3 | 3.24 |
| I5 | 0.91 | 0.521 0.311 0.509 | 1.00 | Sc3 | 3.39 |
| I8 | 0.91 | 0.604 0.811 0.583 | 0.98 | I5 | 3.32 |
| I16 | 0.91 | 0.083 0.378 0.352 | 1.02 | Sc3 | 3.42 |
| I6 | 0.91 | 0.812 0.122 0.574 | 0.98 | Sc4 | 3.36 |
| I7 | 0.91 | 0.000 0.311 0.583 | 0.98 | Sc3 | 3.37 |
| I2 | 0.91 | 0.021 0.311 0.148 | 0.97 | Sn1 | 3.44 |
| I1 | 0.91 | 0.375 0.189 0.852 | 0.95 | I10 | 3.18 |
| I3 | 0.91 | 0.854 0.200 0.037 | 0.95 | I2 | 3.34 |
| I4 | 0.91 | 0.479 0.300 0.963 | 0.96 | I3 | 3.41 |
| Sc3 | 0.88 | 0.208 0.522 0.574 | 0.53 | I16 | 2.36 |
| Sc1 | 0.88 | 0.729 0.978 0.185 | 0.54 | I1 | 2.37 |
| Sc2 | 0.88 | 0.208 0.522 0.815 | 0.53 | I2 | 2.37 |
| Sc4 | 0.88 | 0.188 0.022 0.556 | 0.51 | I6 | 2.39 |

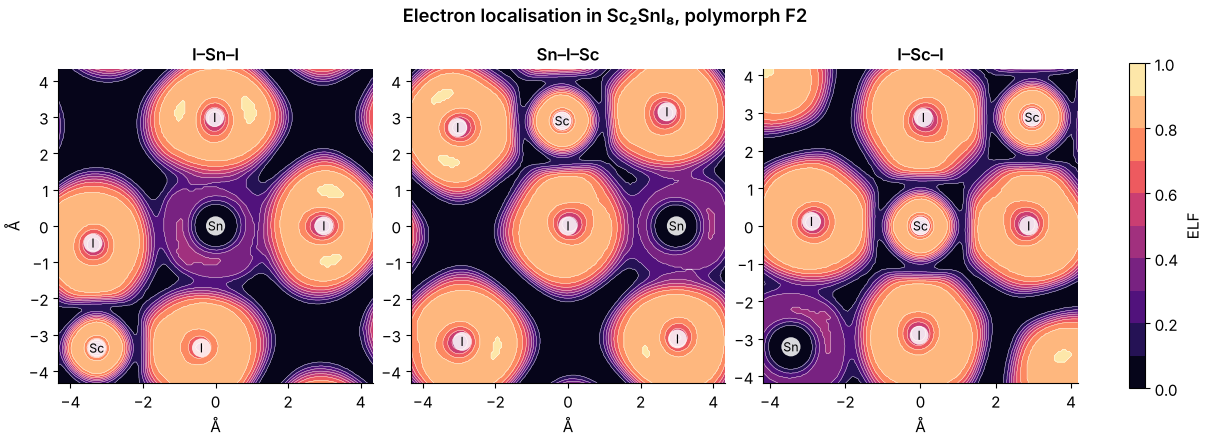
The electron localisation function of the valence electrons in planes through I–Sn–I, Sn–I–Sc and I–Sc–I. Atoms within 0.35 Å of a plane are labelled, and values inside their cores mean nothing. Any specks or ragged edges where the density is low are numerical noise.

VASP averages an electron's electrostatic energy in the smooth density over a small sphere round each nucleus. Between atoms of one element, a lower energy tends to bind the core electrons more tightly. It isn't a core level, which also feels exchange and correlation, and the true shape of the atom's own shells inside its sphere. So calculated core levels can split by more or less. These are VASP's values in eV, with the atoms in order of atomic number.

```
 average (electrostatic) potential at core
       1-105.8937       2-105.9000       3-105.9000       4-105.8937       5-105.9629
       6-105.9533       7-105.9533       8-105.9629       9 -83.2828      10 -83.2812
      11 -83.2812      12 -83.2828      13 -97.6629      14 -97.6642      15 -97.6522
      16 -97.6433      17 -97.4615      18 -97.4570      19 -97.4692      20 -97.4583
      21 -97.4673      22 -97.4765      23 -97.4384      24 -97.4327      25 -97.4482
      26 -97.4412      27 -97.4588      28 -97.4632      29 -97.4412      30 -97.4482
      31 -97.4327      32 -97.4384      33 -97.4765      34 -97.4673      35 -97.4632
      36 -97.4588      37 -97.6433      38 -97.6522      39 -97.4570      40 -97.4615
      41 -97.4583      42 -97.4692      43 -97.6642      44 -97.6629
```

| Site | Energy at the core (eV) | Below the element's mean (eV) | Madelung potential of the Bader charges (V) | Of the nominal charges (V) |
| --- | --- | --- | --- | --- |
| Sc1 | -105.894 | -0.03 | -10.90 | -18.54 |
| Sc2 | -105.900 | -0.03 | -10.88 | -18.55 |
| Sc3 | -105.963 | +0.04 | -11.19 | -19.24 |
| Sc4 | -105.953 | +0.03 | -11.20 | -19.23 |
| Sn1 | -83.283 | 0.00 | -5.57 | -11.04 |
| Sn2 | -83.281 | 0.00 | -5.61 | -11.06 |
| I1 | -97.663 | +0.16 | +5.10 | +9.82 |
| I2 | -97.664 | +0.16 | +5.00 | +9.63 |
| I3 | -97.652 | +0.15 | +5.21 | +10.05 |
| I4 | -97.643 | +0.14 | +5.24 | +10.09 |
| I5 | -97.462 | -0.04 | +5.10 | +8.14 |
| I6 | -97.457 | -0.05 | +5.16 | +8.28 |
| I7 | -97.469 | -0.04 | +5.16 | +8.25 |
| I8 | -97.458 | -0.05 | +5.03 | +8.04 |
| I9 | -97.467 | -0.04 | +5.32 | +8.63 |
| I10 | -97.477 | -0.03 | +5.24 | +8.49 |
| I11 | -97.438 | -0.07 | +4.08 | +7.75 |
| I12 | -97.433 | -0.07 | +3.95 | +7.52 |
| I13 | -97.448 | -0.06 | +4.28 | +8.16 |
| I14 | -97.441 | -0.06 | +4.25 | +8.13 |
| I15 | -97.459 | -0.05 | +5.22 | +8.42 |
| I16 | -97.463 | -0.04 | +5.17 | +8.34 |

The Madelung potentials are Ewald sums over point charges at the other nuclei. A higher one binds electrons more tightly, but it leaves out the atom's own charge and the shapes of its neighbours, so it need not follow small shifts. Their energy, E = ½ Σ qV, is -3.04 eV per atom with the Bader charges and -9.29 with the nominal ones.

## Thermal expansion and heat capacity of polymorph F2

The phonons here are calculated in the learned interatomic potential that was used for the structure search.

A harmonic crystal doesn't expand. A real one does because its frequencies change with strain, so that straining it can lower the phonons' free energy at the cost of some elastic energy. Two routes are taken. The first expands to first order about the static structure, which gives every direction. The second finds the least of the free energy over several volumes, which also gives the bulk modulus against temperature, but it keeps the static shape of the cell at each volume. Neither includes the change of frequency that the phonons' own amplitudes bring.

Polymorph F2's values are those of ordering F2-1 (P-1, 44 atoms) alone. It stands for 100% of the weight at 300 K, which is its own and that of any other orderings that weren't calculated and are assigned to it. It is periodic, so disorder among the sites isn't included.

### Polymorph F2

The ordering (P-1, 44 atoms) was taken from DFT and relaxed again in the learned potential, since phonons need a structure at rest in the forces that are used. Its volume went from 39.376 to 38.349 Å³ per atom, a change of −2.6%, and the furthest that an atom moved within the cell was 0.032 Å. The conventional cell is then a = 7.317, b = 14.406 and c = 17.013 Å, with α = 72.9°, β = 89.9° and γ = 80.3°.

The force constants come from moving each of the 44 atoms of the primitive cell by ±0.02 Å along three axes, in a supercell of 1056 atoms whose shortest repeat is 37.0 Å. On a mesh of 12×6×6 wave vectors, which avoids Γ, the frequencies reach 8.06 THz and average 3.00 THz. The lowest is 0.08 THz, so none on this mesh is imaginary.

The softest interpolated modes were calculated again in supercells that hold their wave vectors, which are given in the conventional cell's reciprocal axes.

| q | Atoms in the supercell | Lowest mode as interpolated (THz) | Calculated directly (THz) |
| --- | --- | --- | --- |
| (0, −1/9, 1/9) | 396 | 0.09i | 0.13 |
| (0, 1/8, −1/8) | 352 | 0.08i | 0.15 |

The mesh's modes are spread as follows, per atom of the crystal. Each mode is divided among the elements by their shares of its kinetic energy.

| Frequency (THz) | All | Sc | Sn | I |
| --- | --- | --- | --- | --- |
| 0.00 to 0.27 | 0.0047 | 0.0003 | 0.0005 | 0.0039 |
| 0.27 to 0.54 | 0.0344 | 0.0022 | 0.0037 | 0.0285 |
| 0.54 to 0.81 | 0.1494 | 0.0065 | 0.0208 | 0.1221 |
| 0.81 to 1.08 | 0.1519 | 0.0066 | 0.0168 | 0.1286 |
| 1.08 to 1.34 | 0.2014 | 0.0076 | 0.0165 | 0.1773 |
| 1.34 to 1.61 | 0.2018 | 0.0077 | 0.0141 | 0.1800 |
| 1.61 to 1.88 | 0.2705 | 0.0134 | 0.0225 | 0.2346 |
| 1.88 to 2.15 | 0.2251 | 0.0114 | 0.0263 | 0.1874 |
| 2.15 to 2.42 | 0.2123 | 0.0132 | 0.0144 | 0.1847 |
| 2.42 to 2.69 | 0.1780 | 0.0098 | 0.0099 | 0.1583 |
| 2.69 to 2.96 | 0.1694 | 0.0010 | 0.0059 | 0.1625 |
| 2.96 to 3.23 | 0.2121 | 0.0015 | 0.0076 | 0.2031 |
| 3.23 to 3.49 | 0.0887 | 0.0014 | 0.0275 | 0.0598 |
| 3.49 to 3.76 | 0.2464 | 0.0032 | 0.0280 | 0.2152 |
| 3.76 to 4.03 | 0.0928 | 0.0030 | 0.0400 | 0.0498 |
| 4.03 to 4.30 | 0.0155 | 0.0007 | 0.0077 | 0.0071 |
| 5.11 to 5.38 | 0.0405 | 0.0320 | 0.0009 | 0.0076 |
| 5.38 to 5.65 | 0.0504 | 0.0390 | 0.0020 | 0.0094 |
| 5.65 to 5.91 | 0.0081 | 0.0067 | 0.0001 | 0.0013 |
| 5.91 to 6.18 | 0.0671 | 0.0553 | 0.0010 | 0.0108 |
| 6.18 to 6.45 | 0.0624 | 0.0514 | 0.0021 | 0.0088 |
| 6.45 to 6.72 | 0.0873 | 0.0725 | 0.0026 | 0.0122 |
| 6.72 to 6.99 | 0.0416 | 0.0349 | 0.0010 | 0.0057 |
| 6.99 to 7.26 | 0.0483 | 0.0421 | 0.0003 | 0.0059 |
| 7.26 to 7.53 | 0.0831 | 0.0728 | 0.0003 | 0.0100 |
| 7.53 to 7.80 | 0.0405 | 0.0354 | 0.0002 | 0.0049 |
| 7.80 to 8.06 | 0.0161 | 0.0138 | 0.0001 | 0.0022 |

#### Heat capacity and entropy

With x = hν/kT, a mode adds k·x²eˣ/(eˣ − 1)² to the heat capacity, k[x/(eˣ − 1) − ln(1 − e⁻ˣ)] to the entropy, and hν/2 + kT ln(1 − e⁻ˣ) to the free energy. These are averaged over the mesh, and given per atom. The mean square frequency is 12.73 THz², which corresponds to a Debye temperature of (h/k)·√(5⟨ν²⟩/3) = 221 K.

| T (K) | Free energy (meV) | Energy (meV) | Entropy (k) | Cv (k) | Cv (J/(g K)) |
| --- | --- | --- | --- | --- | --- |
| 0 | 18.63 | 18.63 | 0.0000 | 0.0000 | 0.0000 |
| 30 | 18.07 | 19.73 | 0.6453 | 1.0765 | 0.0805 |
| 40 | 17.35 | 20.83 | 1.0082 | 1.4479 | 0.1082 |
| 50 | 16.33 | 22.20 | 1.3633 | 1.7327 | 0.1295 |
| 75 | 12.51 | 26.49 | 2.1630 | 2.1973 | 0.1642 |
| 100 | 7.10 | 31.53 | 2.8346 | 2.4610 | 0.1839 |
| 125 | 0.37 | 37.02 | 3.4022 | 2.6195 | 0.1958 |
| 150 | −7.50 | 42.78 | 3.8893 | 2.7198 | 0.2032 |
| 200 | −26.05 | 54.77 | 4.6891 | 2.8321 | 0.2116 |
| 250 | −47.68 | 67.10 | 5.3279 | 2.8891 | 0.2159 |
| 300 | −71.81 | 79.63 | 5.8577 | 2.9216 | 0.2183 |
| 350 | −98.04 | 92.26 | 6.3097 | 2.9417 | 0.2198 |
| 400 | −126.10 | 104.97 | 6.7035 | 2.9550 | 0.2208 |
| 450 | −155.75 | 117.72 | 7.0521 | 2.9643 | 0.2215 |
| 500 | −186.82 | 130.51 | 7.3648 | 2.9709 | 0.2220 |
| 600 | −252.69 | 156.15 | 7.9073 | 2.9796 | 0.2227 |
| 700 | −322.86 | 181.85 | 8.3670 | 2.9849 | 0.2231 |
| 800 | −396.72 | 207.59 | 8.7658 | 2.9884 | 0.2233 |
| 900 | −473.80 | 233.35 | 9.1180 | 2.9908 | 0.2235 |
| 1000 | −553.76 | 259.13 | 9.4332 | 2.9925 | 0.2236 |

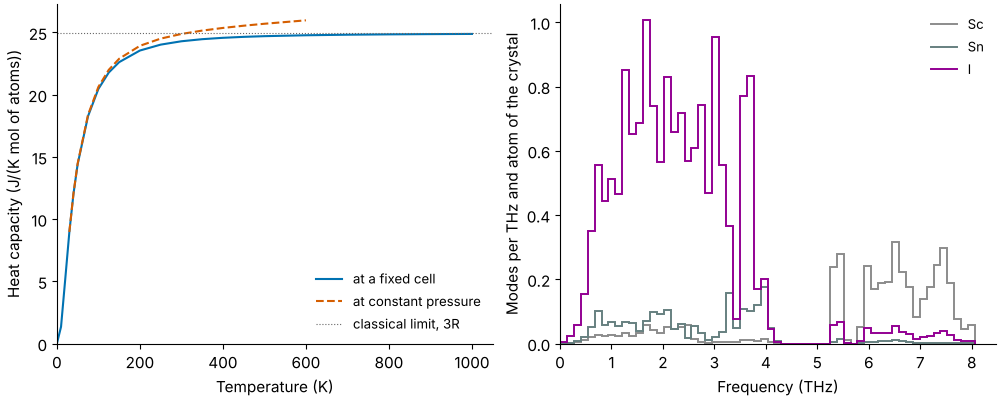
The lattice's heat capacity in F2 (left), and the density of the phonons from which it comes, divided among the elements by their shares of each mode's kinetic energy (right). The curve at constant pressure ends before the strain from warming passes 1.7% in the mean or 3% in one direction.

#### Stiffness

The cell was strained by ±0.6% in each of the six Voigt directions, with shears as engineering strains, and its atoms were relaxed each time. x, y and z are the Cartesian axes in which the conventional cell's unit vectors are a = (1.000, 0.000, 0.000), b = (0.168, 0.986, 0.000), c = (0.002, 0.298, 0.954). Stresses are in GPa, and positive in tension.

| Strain | xx | yy | zz | yz | xz | xy | Energy (meV/atom) | Largest shift (Å) |
| --- | --- | --- | --- | --- | --- | --- | --- | --- |
| +xx | 0.177 | 0.033 | 0.052 | 0.009 | 0.003 | −0.005 | 0.130 | 0.013 |
| −xx | −0.185 | −0.035 | −0.055 | −0.009 | −0.003 | 0.006 | 0.134 | 0.013 |
| +yy | 0.032 | 0.119 | 0.044 | −0.003 | 0.004 | 0.003 | 0.089 | 0.013 |
| −yy | −0.036 | −0.132 | −0.047 | 0.002 | −0.004 | −0.005 | 0.093 | 0.013 |
| +zz | 0.052 | 0.043 | 0.180 | 0.027 | −0.005 | 0.003 | 0.132 | 0.015 |
| −zz | −0.055 | −0.047 | −0.190 | −0.028 | 0.006 | −0.004 | 0.138 | 0.015 |
| +yz | 0.009 | −0.004 | 0.026 | 0.044 | 0.003 | 0.004 | 0.033 | 0.012 |
| −yz | −0.010 | 0.002 | −0.029 | −0.043 | −0.002 | −0.005 | 0.033 | 0.012 |
| +xz | 0.002 | 0.004 | −0.006 | 0.003 | 0.049 | 0.006 | 0.037 | 0.015 |
| −xz | −0.003 | −0.004 | 0.005 | −0.003 | −0.049 | −0.006 | 0.037 | 0.015 |
| +xy | −0.006 | 0.003 | 0.003 | 0.005 | 0.006 | 0.032 | 0.023 | 0.013 |
| −xy | 0.005 | −0.005 | −0.004 | −0.005 | −0.006 | −0.031 | 0.024 | 0.014 |

Each column of the stiffness is the difference between two such stresses over 0.012. So C₁₁ = (0.177 − (−0.185))/0.012 = 30.2 GPa. Making the matrix symmetric and giving it the relaxed structure's symmetry changes no entry by more than 0.1 GPa.

| C (GPa) | xx | yy | zz | yz | xz | xy |
| --- | --- | --- | --- | --- | --- | --- |
| xx | 30.2 | 5.6 | 8.9 | 1.5 | 0.5 | −0.9 |
| yy | 5.6 | 20.9 | 7.6 | −0.5 | 0.7 | 0.7 |
| zz | 8.9 | 7.6 | 30.8 | 4.6 | −0.9 | 0.6 |
| yz | 1.5 | −0.5 | 4.6 | 7.2 | 0.4 | 0.8 |
| xz | 0.5 | 0.7 | −0.9 | 0.4 | 8.1 | 1.0 |
| xy | −0.9 | 0.7 | 0.6 | 0.8 | 1.0 | 5.2 |

Its least eigenvalue is 4.6 GPa, so it resists every strain. Its inverse is the compliance S, and one over the sum of S's upper left nine entries is the static bulk modulus under even pressure, 13.2 GPa.

#### Grüneisen parameters

The force constants were calculated again in each of the twelve strained cells. A mode with eigenvector e and angular frequency ω then has γᵢ = −⟨e|∂D/∂εᵢ|e⟩/(2ω²) = −∂ln ω/∂εᵢ, where D is the dynamical matrix, and its volume parameter is the mean of γ along x, y and z. The optical modes at Γ are these. Modes within 0.005 THz share their mean. No separate long-range electric term is added to the phonons, so the splitting of longitudinal from transverse optical modes is missing at Γ and rough near it.

| Mode | THz | Mostly | γ xx | γ yy | γ zz | γ volume |
| --- | --- | --- | --- | --- | --- | --- |
| 4 | 0.49 | I 82% | 2.22 | 5.01 | 5.62 | 4.28 |
| 5 | 0.51 | I 83% | 5.60 | 0.68 | 4.15 | 3.48 |
| 6 | 0.52 | I 82% | 1.74 | 9.85 | 0.78 | 4.12 |
| 7 | 0.57 | I 81% | 4.66 | 2.60 | 1.74 | 3.00 |
| 8 | 0.60 | I 87% | 5.02 | 1.54 | 1.20 | 2.59 |
| 9 | 0.66 | I 79% | 1.56 | 3.65 | 5.05 | 3.42 |
| 10 | 0.75 | I 87% | 3.41 | 3.45 | 1.66 | 2.84 |
| 11 | 0.78 | I 80% | 2.28 | 4.53 | 2.78 | 3.20 |
| 12 | 0.79 | I 94% | 1.83 | 2.80 | 5.00 | 3.21 |
| 13 | 0.91 | I 85% | 0.77 | 3.66 | 2.85 | 2.43 |
| 14 | 0.96 | I 77% | 0.18 | 0.67 | 2.28 | 1.05 |
| 15 | 1.03 | I 79% | 0.61 | 2.00 | 2.36 | 1.66 |
| 16 | 1.07 | I 84% | 2.13 | 7.98 | 3.10 | 4.41 |
| 17 | 1.17 | I 90% | 1.60 | 1.93 | 3.13 | 2.22 |
| 18 | 1.22 | I 88% | 0.95 | 1.46 | 2.90 | 1.77 |
| 19 | 1.22 | I 89% | 0.95 | 1.46 | 2.90 | 1.77 |
| 20 | 1.28 | I 90% | 1.04 | 1.93 | 2.55 | 1.84 |
| 21 | 1.28 | I 84% | 1.34 | 1.14 | 0.68 | 1.05 |
| 22 | 1.30 | I 99% | 1.61 | 1.43 | 1.08 | 1.38 |
| 23 | 1.32 | I 87% | 1.13 | 1.27 | 1.19 | 1.20 |
| 24 | 1.35 | I 97% | 1.16 | 1.58 | 1.11 | 1.28 |
| 25 | 1.36 | I 95% | 1.16 | 1.58 | 1.11 | 1.28 |
| 26 | 1.40 | I 94% | 0.98 | 1.59 | 1.44 | 1.34 |
| 27 | 1.43 | I 82% | 0.91 | 1.16 | 3.12 | 1.73 |
| 28 | 1.46 | I 80% | 0.90 | 1.77 | 2.74 | 1.80 |
| 29 | 1.49 | I 95% | 0.85 | 1.05 | 2.48 | 1.46 |
| 30 | 1.52 | I 91% | 1.97 | 0.26 | 1.63 | 1.29 |
| 31 | 1.53 | I 92% | 1.13 | 0.91 | 2.12 | 1.39 |
| 32 | 1.57 | I 90% | 1.72 | 0.56 | 1.31 | 1.20 |
| 33 | 1.59 | I 91% | 0.81 | 1.30 | 1.81 | 1.31 |
| 34 | 1.61 | I 92% | 1.08 | 1.64 | 1.59 | 1.44 |
| 35 | 1.67 | I 95% | 2.18 | 1.22 | 1.16 | 1.52 |
| 36 | 1.70 | I 81% | 1.65 | 1.10 | 1.27 | 1.34 |
| 37 | 1.73 | I 83% | 1.61 | 1.00 | 1.34 | 1.32 |
| 38 | 1.74 | I 91% | 1.75 | 1.31 | 1.03 | 1.36 |
| 39 | 1.74 | I 95% | 1.75 | 1.31 | 1.03 | 1.36 |
| 40 | 1.77 | I 91% | 1.67 | 1.04 | 0.61 | 1.11 |
| 41 | 1.78 | I 83% | 1.44 | 0.67 | 1.05 | 1.06 |
| 42 | 1.79 | I 84% | 1.46 | 1.01 | 0.70 | 1.06 |
| 43 | 1.88 | I 74% | 1.13 | 1.22 | 2.40 | 1.58 |
| 44 | 1.91 | I 74% | 1.10 | 1.37 | 2.18 | 1.55 |
| 45 | 1.98 | I 81% | 1.79 | 0.98 | 2.36 | 1.71 |
| 46 | 1.98 | I 74% | 1.79 | 0.98 | 2.36 | 1.71 |
| 47 | 2.02 | I 75% | 1.73 | 1.26 | 3.14 | 2.04 |
| 48 | 2.03 | I 85% | 1.35 | 0.80 | 1.31 | 1.16 |
| 49 | 2.04 | I 77% | 0.82 | 0.17 | 0.89 | 0.63 |
| 50 | 2.05 | I 92% | 1.12 | 0.89 | 1.03 | 1.01 |
| 51 | 2.06 | I 77% | 1.04 | 0.71 | 1.36 | 1.04 |
| 52 | 2.10 | I 88% | 0.45 | 0.68 | 1.07 | 0.73 |
| 53 | 2.15 | I 92% | 0.59 | 0.92 | 1.21 | 0.91 |
| 54 | 2.15 | I 89% | 0.59 | 0.92 | 1.21 | 0.91 |
| 55 | 2.16 | I 84% | 1.24 | 0.91 | 1.83 | 1.33 |
| 56 | 2.22 | I 86% | 1.09 | 1.07 | 1.67 | 1.28 |
| 57 | 2.26 | I 86% | 0.47 | 0.47 | 0.63 | 0.52 |
| 58 | 2.29 | I 83% | 0.31 | 0.72 | 0.42 | 0.48 |
| 59 | 2.31 | I 84% | 0.86 | 1.04 | 1.95 | 1.28 |
| 60 | 2.34 | I 83% | 0.27 | 0.56 | 0.79 | 0.54 |
| 61 | 2.36 | I 78% | 0.61 | 0.92 | 2.25 | 1.26 |
| 62 | 2.37 | I 91% | 0.77 | 1.30 | 0.47 | 0.85 |
| 63 | 2.38 | I 89% | 0.58 | 0.42 | 0.57 | 0.52 |
| 64 | 2.40 | I 89% | 0.47 | 0.71 | 0.57 | 0.59 |
| 65 | 2.49 | I 89% | 0.42 | 0.32 | 0.36 | 0.37 |
| 66 | 2.51 | I 89% | 0.30 | 0.53 | 0.34 | 0.39 |
| 67 | 2.55 | I 89% | 0.50 | 0.28 | 0.28 | 0.36 |
| 68 | 2.57 | I 89% | 0.44 | 0.48 | 0.30 | 0.41 |
| 69 | 2.64 | I 94% | 0.37 | 0.67 | 0.21 | 0.41 |
| 70 | 2.66 | I 96% | 0.52 | 0.65 | 0.32 | 0.50 |
| 71 | 2.69 | I 94% | 0.95 | 0.48 | 0.74 | 0.73 |
| 72 | 2.70 | I 83% | 1.00 | 0.65 | 0.72 | 0.79 |
| 73 | 2.70 | I 99% | 1.00 | 0.65 | 0.72 | 0.79 |
| 74 | 2.71 | I 83% | 1.04 | 0.77 | 0.81 | 0.87 |
| 75 | 2.74 | I 87% | 0.90 | 0.71 | 0.83 | 0.81 |
| 76 | 2.75 | I 92% | 0.80 | 0.76 | 0.79 | 0.79 |
| 77 | 2.77 | I 99% | 0.95 | 0.40 | 0.38 | 0.57 |
| 78 | 2.80 | I 99% | 0.85 | 0.46 | 0.43 | 0.58 |
| 79 | 2.96 | I 99% | 1.31 | 0.33 | 0.33 | 0.66 |
| 80 | 2.99 | I 98% | 1.30 | 0.35 | 0.53 | 0.73 |
| 81 | 3.01 | I 89% | 0.96 | 0.45 | 0.83 | 0.75 |
| 82 | 3.01 | I 99% | 0.96 | 0.45 | 0.83 | 0.75 |
| 83 | 3.02 | I 97% | 0.71 | 0.53 | 0.93 | 0.72 |
| 84 | 3.03 | I 96% | 0.90 | 0.60 | 0.84 | 0.78 |
| 85 | 3.03 | I 98% | 0.90 | 0.60 | 0.84 | 0.78 |
| 86 | 3.05 | I 95% | 1.16 | 0.74 | 0.65 | 0.85 |
| 87 | 3.07 | I 99% | 1.44 | 0.31 | 0.20 | 0.65 |
| 88 | 3.11 | I 84% | 1.06 | 0.49 | 0.35 | 0.63 |
| 89 | 3.15 | I 77% | 0.98 | 0.59 | 0.47 | 0.68 |
| 90 | 3.17 | I 71% | 0.92 | 0.65 | 0.43 | 0.67 |
| 91 | 3.21 | I 72% | 0.75 | 0.43 | 0.59 | 0.59 |
| 92 | 3.24 | I 72% | 0.83 | 0.64 | 0.61 | 0.69 |
| 93 | 3.52 | I 53% | 0.67 | 0.50 | 0.78 | 0.65 |
| 94 | 3.55 | I 63% | 0.56 | 0.45 | 0.58 | 0.53 |
| 95 | 3.55 | I 84% | 0.57 | 0.41 | 0.30 | 0.43 |
| 96 | 3.57 | I 57% | 0.67 | 0.35 | 0.82 | 0.61 |
| 97 | 3.58 | I 96% | 0.49 | 0.42 | 0.41 | 0.44 |
| 98 | 3.61 | I 96% | 0.51 | 0.59 | 0.35 | 0.48 |
| 99 | 3.61 | I 98% | 0.49 | 0.59 | 0.36 | 0.48 |
| 100 | 3.63 | I 98% | 0.33 | 0.41 | 0.59 | 0.44 |
| 101 | 3.68 | I 100% | 0.44 | 0.66 | 0.54 | 0.54 |
| 102 | 3.69 | I 56% | 0.78 | 0.54 | 0.91 | 0.74 |
| 103 | 3.72 | I 99% | 0.55 | 0.28 | 0.53 | 0.45 |
| 104 | 3.73 | I 99% | 0.52 | 0.26 | 0.50 | 0.43 |
| 105 | 3.86 | I 65% | 0.39 | 0.22 | 0.10 | 0.24 |
| 106 | 3.88 | I 55% | 0.30 | 0.19 | 0.12 | 0.20 |
| 107 | 3.93 | I 63% | 0.43 | 0.31 | 0.01 | 0.25 |
| 108 | 4.02 | I 51% | 0.42 | 0.37 | 0.15 | 0.31 |
| 109 | 5.26 | Sc 81% | 0.91 | 0.40 | 0.48 | 0.60 |
| 110 | 5.28 | Sc 81% | 0.80 | 0.44 | 0.50 | 0.58 |
| 111 | 5.33 | Sc 79% | 1.13 | 0.27 | 0.50 | 0.63 |
| 112 | 5.38 | Sc 79% | 1.04 | 0.34 | 0.59 | 0.65 |
| 113 | 5.83 | Sc 83% | 0.25 | 0.40 | 0.69 | 0.45 |
| 114 | 5.91 | Sc 82% | 0.23 | 0.44 | 0.59 | 0.42 |
| 115 | 6.18 | Sc 81% | 0.67 | 0.19 | 0.46 | 0.44 |
| 116 | 6.20 | Sc 83% | 0.72 | 0.26 | 0.41 | 0.46 |
| 117 | 6.21 | Sc 83% | 0.50 | 0.16 | 0.45 | 0.37 |
| 118 | 6.26 | Sc 83% | 0.65 | 0.40 | 0.43 | 0.49 |
| 119 | 6.27 | Sc 81% | 0.61 | 0.30 | 0.57 | 0.49 |
| 120 | 6.45 | Sc 84% | 0.59 | 0.30 | 0.40 | 0.43 |
| 121 | 6.46 | Sc 81% | 0.72 | 0.18 | 0.47 | 0.45 |
| 122 | 6.63 | Sc 79% | 0.76 | 0.17 | 0.42 | 0.45 |
| 123 | 6.65 | Sc 85% | 0.69 | 0.25 | 0.45 | 0.46 |
| 124 | 6.69 | Sc 84% | 0.70 | 0.25 | 0.47 | 0.47 |
| 125 | 7.04 | Sc 87% | 0.34 | 0.29 | 0.59 | 0.40 |
| 126 | 7.17 | Sc 87% | 0.27 | 0.39 | 0.35 | 0.34 |
| 127 | 7.24 | Sc 88% | 0.35 | 0.23 | 0.55 | 0.38 |
| 128 | 7.38 | Sc 88% | 0.29 | 0.23 | 0.80 | 0.44 |
| 129 | 7.41 | Sc 87% | 0.33 | 0.30 | 0.42 | 0.35 |
| 130 | 7.53 | Sc 88% | 0.33 | 0.37 | 0.79 | 0.49 |
| 131 | 7.65 | Sc 87% | 0.63 | 0.03 | 0.52 | 0.39 |
| 132 | 8.04 | Sc 86% | 0.64 | 0.09 | 0.52 | 0.42 |

Over the whole mesh, with the branches numbered by frequency at each wave vector:

| Branch | Range (THz) | Mean γ | Its standard deviation | Heat capacity at 300 K (k) | Mostly |
| --- | --- | --- | --- | --- | --- |
| 1 | 0.08 to 0.69 | 2.81 | 0.94 | 0.990 | I 82% |
| 2 | 0.13 to 0.71 | 2.40 | 0.47 | 0.999 | I 83% |
| 3 | 0.19 to 0.73 | 2.70 | 0.48 | 0.999 | I 82% |
| 4 | 0.42 to 0.77 | 2.60 | 0.53 | 0.999 | I 82% |
| 5 | 0.48 to 0.79 | 2.55 | 0.47 | 0.999 | I 81% |
| 6 | 0.51 to 0.83 | 2.50 | 0.46 | 0.999 | I 82% |
| 7 | 0.56 to 0.87 | 2.45 | 0.43 | 0.999 | I 82% |
| 8 | 0.60 to 0.89 | 2.43 | 0.40 | 0.999 | I 81% |
| 9 | 0.61 to 0.93 | 2.30 | 0.49 | 0.999 | I 83% |
| 10 | 0.67 to 0.98 | 2.32 | 0.41 | 0.998 | I 84% |
| 11 | 0.70 to 1.00 | 2.29 | 0.46 | 0.998 | I 84% |
| 12 | 0.77 to 1.03 | 2.38 | 0.60 | 0.998 | I 86% |
| 13 | 0.86 to 1.09 | 2.24 | 0.52 | 0.998 | I 86% |
| 14 | 0.90 to 1.11 | 2.14 | 0.58 | 0.998 | I 85% |
| 15 | 0.95 to 1.16 | 1.88 | 0.63 | 0.998 | I 84% |
| 16 | 0.98 to 1.19 | 1.98 | 0.56 | 0.997 | I 84% |
| 17 | 1.01 to 1.22 | 1.86 | 0.33 | 0.997 | I 85% |
| 18 | 1.04 to 1.24 | 1.85 | 0.32 | 0.997 | I 86% |
| 19 | 1.18 to 1.26 | 1.46 | 0.14 | 0.997 | I 89% |
| 20 | 1.20 to 1.29 | 1.51 | 0.18 | 0.997 | I 89% |
| 21 | 1.23 to 1.38 | 1.33 | 0.18 | 0.997 | I 88% |
| 22 | 1.26 to 1.40 | 1.33 | 0.20 | 0.996 | I 89% |
| 23 | 1.28 to 1.42 | 1.32 | 0.16 | 0.996 | I 90% |
| 24 | 1.30 to 1.43 | 1.31 | 0.17 | 0.996 | I 89% |
| 25 | 1.32 to 1.44 | 1.37 | 0.15 | 0.996 | I 89% |
| 26 | 1.34 to 1.47 | 1.39 | 0.19 | 0.996 | I 88% |
| 27 | 1.35 to 1.48 | 1.43 | 0.19 | 0.996 | I 88% |
| 28 | 1.40 to 1.49 | 1.45 | 0.19 | 0.996 | I 89% |
| 29 | 1.42 to 1.54 | 1.41 | 0.19 | 0.995 | I 89% |
| 30 | 1.46 to 1.56 | 1.40 | 0.16 | 0.995 | I 89% |
| 31 | 1.53 to 1.60 | 1.35 | 0.13 | 0.995 | I 91% |
| 32 | 1.56 to 1.62 | 1.28 | 0.11 | 0.995 | I 92% |
| 33 | 1.57 to 1.65 | 1.25 | 0.13 | 0.994 | I 90% |
| 34 | 1.59 to 1.68 | 1.26 | 0.11 | 0.994 | I 90% |
| 35 | 1.60 to 1.73 | 1.27 | 0.12 | 0.994 | I 90% |
| 36 | 1.62 to 1.76 | 1.25 | 0.13 | 0.994 | I 89% |
| 37 | 1.64 to 1.78 | 1.24 | 0.13 | 0.994 | I 88% |
| 38 | 1.65 to 1.80 | 1.23 | 0.14 | 0.994 | I 88% |
| 39 | 1.67 to 1.81 | 1.28 | 0.15 | 0.994 | I 87% |
| 40 | 1.69 to 1.82 | 1.21 | 0.13 | 0.993 | I 86% |
| 41 | 1.71 to 1.83 | 1.37 | 0.21 | 0.993 | I 84% |
| 42 | 1.73 to 1.86 | 1.34 | 0.18 | 0.993 | I 84% |
| 43 | 1.74 to 1.88 | 1.49 | 0.21 | 0.993 | I 81% |
| 44 | 1.75 to 1.91 | 1.48 | 0.17 | 0.993 | I 82% |
| 45 | 1.78 to 1.99 | 1.38 | 0.20 | 0.992 | I 83% |
| 46 | 1.82 to 2.01 | 1.46 | 0.20 | 0.992 | I 85% |
| 47 | 1.85 to 2.02 | 1.35 | 0.13 | 0.992 | I 82% |
| 48 | 1.87 to 2.04 | 1.35 | 0.17 | 0.992 | I 83% |
| 49 | 1.94 to 2.06 | 1.16 | 0.30 | 0.991 | I 83% |
| 50 | 1.96 to 2.08 | 1.30 | 0.25 | 0.991 | I 82% |
| 51 | 1.99 to 2.10 | 1.29 | 0.23 | 0.991 | I 82% |
| 52 | 1.99 to 2.11 | 1.26 | 0.24 | 0.991 | I 83% |
| 53 | 2.02 to 2.15 | 1.08 | 0.18 | 0.991 | I 86% |
| 54 | 2.03 to 2.18 | 1.01 | 0.20 | 0.990 | I 86% |
| 55 | 2.05 to 2.19 | 1.05 | 0.18 | 0.990 | I 86% |
| 56 | 2.08 to 2.22 | 1.12 | 0.19 | 0.990 | I 87% |
| 57 | 2.17 to 2.31 | 0.83 | 0.16 | 0.990 | I 89% |
| 58 | 2.19 to 2.32 | 0.81 | 0.19 | 0.989 | I 88% |
| 59 | 2.21 to 2.34 | 0.78 | 0.19 | 0.989 | I 87% |
| 60 | 2.23 to 2.35 | 0.82 | 0.15 | 0.989 | I 87% |
| 61 | 2.27 to 2.37 | 0.85 | 0.18 | 0.989 | I 86% |
| 62 | 2.29 to 2.39 | 0.84 | 0.11 | 0.988 | I 86% |
| 63 | 2.31 to 2.42 | 0.84 | 0.13 | 0.988 | I 87% |
| 64 | 2.34 to 2.43 | 0.91 | 0.15 | 0.988 | I 87% |
| 65 | 2.43 to 2.54 | 0.46 | 0.06 | 0.987 | I 88% |
| 66 | 2.45 to 2.56 | 0.51 | 0.09 | 0.987 | I 88% |
| 67 | 2.48 to 2.57 | 0.51 | 0.07 | 0.987 | I 88% |
| 68 | 2.49 to 2.59 | 0.53 | 0.06 | 0.986 | I 88% |
| 69 | 2.56 to 2.64 | 0.68 | 0.14 | 0.986 | I 90% |
| 70 | 2.57 to 2.66 | 0.70 | 0.15 | 0.986 | I 91% |
| 71 | 2.58 to 2.69 | 0.85 | 0.05 | 0.985 | I 89% |
| 72 | 2.59 to 2.70 | 0.87 | 0.07 | 0.985 | I 90% |
| 73 | 2.71 to 2.79 | 0.61 | 0.10 | 0.984 | I 95% |
| 74 | 2.72 to 2.81 | 0.62 | 0.08 | 0.984 | I 96% |
| 75 | 2.73 to 2.82 | 0.64 | 0.08 | 0.984 | I 95% |
| 76 | 2.74 to 2.84 | 0.64 | 0.07 | 0.984 | I 95% |
| 77 | 2.77 to 2.92 | 0.62 | 0.03 | 0.983 | I 97% |
| 78 | 2.80 to 2.93 | 0.63 | 0.03 | 0.983 | I 97% |
| 79 | 2.92 to 2.98 | 0.66 | 0.04 | 0.982 | I 97% |
| 80 | 2.93 to 3.00 | 0.69 | 0.03 | 0.982 | I 96% |
| 81 | 2.96 to 3.01 | 0.67 | 0.07 | 0.981 | I 96% |
| 82 | 2.98 to 3.03 | 0.71 | 0.04 | 0.981 | I 98% |
| 83 | 2.99 to 3.05 | 0.73 | 0.05 | 0.981 | I 98% |
| 84 | 3.01 to 3.08 | 0.76 | 0.04 | 0.981 | I 98% |
| 85 | 3.03 to 3.16 | 0.68 | 0.07 | 0.980 | I 97% |
| 86 | 3.04 to 3.17 | 0.70 | 0.05 | 0.980 | I 98% |
| 87 | 3.08 to 3.20 | 0.64 | 0.02 | 0.979 | I 97% |
| 88 | 3.10 to 3.21 | 0.67 | 0.02 | 0.979 | I 97% |
| 89 | 3.16 to 3.30 | 0.67 | 0.05 | 0.978 | I 69% |
| 90 | 3.19 to 3.33 | 0.68 | 0.07 | 0.977 | I 69% |
| 91 | 3.22 to 3.34 | 0.69 | 0.07 | 0.977 | I 70% |
| 92 | 3.25 to 3.45 | 0.70 | 0.03 | 0.977 | I 66% |
| 93 | 3.45 to 3.58 | 0.43 | 0.11 | 0.974 | I 70% |
| 94 | 3.50 to 3.59 | 0.42 | 0.06 | 0.974 | I 75% |
| 95 | 3.54 to 3.59 | 0.41 | 0.02 | 0.973 | I 90% |
| 96 | 3.57 to 3.61 | 0.42 | 0.03 | 0.973 | I 94% |
| 97 | 3.58 to 3.68 | 0.44 | 0.05 | 0.973 | I 89% |
| 98 | 3.60 to 3.69 | 0.46 | 0.03 | 0.972 | I 93% |
| 99 | 3.61 to 3.69 | 0.48 | 0.07 | 0.972 | I 85% |
| 100 | 3.63 to 3.70 | 0.46 | 0.05 | 0.972 | I 93% |
| 101 | 3.66 to 3.73 | 0.46 | 0.07 | 0.972 | I 89% |
| 102 | 3.66 to 3.76 | 0.48 | 0.11 | 0.971 | I 77% |
| 103 | 3.71 to 3.80 | 0.40 | 0.08 | 0.971 | I 84% |
| 104 | 3.72 to 3.86 | 0.36 | 0.07 | 0.970 | I 73% |
| 105 | 3.86 to 3.90 | 0.35 | 0.06 | 0.969 | I 57% |
| 106 | 3.89 to 3.95 | 0.31 | 0.05 | 0.968 | I 54% |
| 107 | 3.92 to 4.01 | 0.31 | 0.03 | 0.967 | I 51% |
| 108 | 3.98 to 4.29 | 0.36 | 0.03 | 0.965 | Sn 50% |
| 109 | 5.25 to 5.40 | 0.53 | 0.04 | 0.941 | Sc 79% |
| 110 | 5.28 to 5.42 | 0.54 | 0.04 | 0.941 | Sc 79% |
| 111 | 5.33 to 5.48 | 0.55 | 0.06 | 0.940 | Sc 78% |
| 112 | 5.38 to 5.54 | 0.55 | 0.07 | 0.939 | Sc 77% |
| 113 | 5.83 to 6.10 | 0.47 | 0.04 | 0.928 | Sc 83% |
| 114 | 5.89 to 6.18 | 0.46 | 0.04 | 0.926 | Sc 83% |
| 115 | 5.99 to 6.23 | 0.46 | 0.03 | 0.924 | Sc 83% |
| 116 | 6.03 to 6.27 | 0.46 | 0.02 | 0.923 | Sc 82% |
| 117 | 6.22 to 6.54 | 0.42 | 0.03 | 0.918 | Sc 83% |
| 118 | 6.25 to 6.55 | 0.42 | 0.03 | 0.917 | Sc 82% |
| 119 | 6.30 to 6.61 | 0.41 | 0.03 | 0.916 | Sc 83% |
| 120 | 6.36 to 6.66 | 0.41 | 0.03 | 0.914 | Sc 83% |
| 121 | 6.46 to 6.71 | 0.40 | 0.04 | 0.912 | Sc 83% |
| 122 | 6.53 to 6.80 | 0.40 | 0.04 | 0.910 | Sc 84% |
| 123 | 6.63 to 6.97 | 0.39 | 0.04 | 0.907 | Sc 83% |
| 124 | 6.69 to 7.11 | 0.38 | 0.05 | 0.904 | Sc 85% |
| 125 | 6.99 to 7.29 | 0.41 | 0.03 | 0.898 | Sc 87% |
| 126 | 7.04 to 7.36 | 0.38 | 0.03 | 0.896 | Sc 87% |
| 127 | 7.22 to 7.40 | 0.39 | 0.03 | 0.893 | Sc 87% |
| 128 | 7.31 to 7.45 | 0.40 | 0.03 | 0.891 | Sc 87% |
| 129 | 7.39 to 7.54 | 0.44 | 0.04 | 0.889 | Sc 88% |
| 130 | 7.47 to 7.67 | 0.44 | 0.04 | 0.887 | Sc 88% |
| 131 | 7.49 to 8.00 | 0.42 | 0.04 | 0.883 | Sc 87% |
| 132 | 7.52 to 8.06 | 0.43 | 0.04 | 0.880 | Sc 87% |

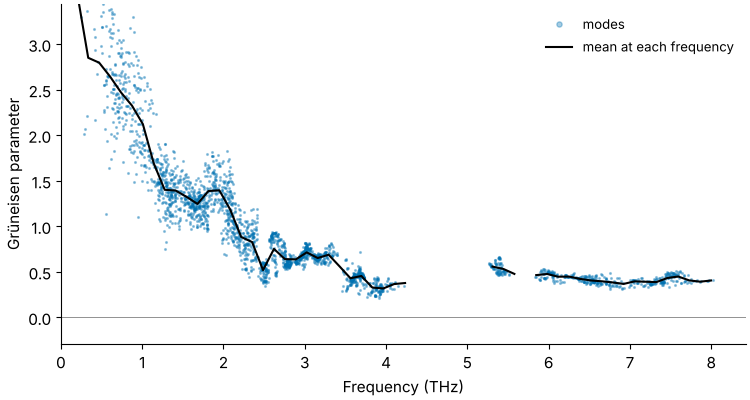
The volume Grüneisen parameters of 2,500 modes of F2 picked at random from the mesh, of which 7 lie outside the plot. A positive one softens as the crystal swells. Modes with a negative one hold 0.0% of the heat capacity at 300 K.

#### Expansion to first order

Warming at a fixed cell builds up a thermal pressure, positive in compression, whose slope with temperature is Σ c·γᵢ/V over the modes, where c is a mode's heat capacity. Letting the cell yield turns that into α = S·Σ c·γ/V. At 300 K, Cv = 2.9216 k per atom and V = 38.349 Å³ per atom, so Cv/V = 1.0518 MPa/K.

| Direction | γ, weighted by heat capacity | Thermal pressure's slope (MPa/K) | α (10⁻⁶/K) |
| --- | --- | --- | --- |
| xx | 1.010 | 1.063 | 22.11 |
| yy | 0.952 | 1.002 | 32.77 |
| zz | 1.116 | 1.174 | 24.78 |
| yz | 0.076 | 0.080 | −7.11 |
| xz | 0.014 | 0.014 | 1.00 |
| xy | 0.003 | 0.003 | −1.73 |

The first three add up to a volume coefficient of 79.7×10⁻⁶/K, and the shears are engineering strains. The tensor's principal values are 22.0, 23.4, 34.2×10⁻⁶/K. Zero-point motion alone swells the static cell by 0.39% in volume. The heat capacity at constant pressure adds T·V·α·C·α, which is 0.0707 k per atom at 300 K.

| T (K) | γ = αBV/Cv | α along a (10⁻⁶/K) | along b | along c | α volume | Volume over the static one (%) | Cp (J/(K mol of atoms)) |
| --- | --- | --- | --- | --- | --- | --- | --- |
| 30 | 1.495 | 10.12 | 19.80 | 12.42 | 44.04 | 0.455 | 8.969 |
| 40 | 1.347 | 12.89 | 23.31 | 15.35 | 53.36 | 0.504 | 12.073 |
| 50 | 1.258 | 14.89 | 25.60 | 17.27 | 59.63 | 0.561 | 14.461 |
| 75 | 1.139 | 17.91 | 28.68 | 19.94 | 68.46 | 0.722 | 18.378 |
| 100 | 1.082 | 19.51 | 30.11 | 21.28 | 72.83 | 0.900 | 20.625 |
| 125 | 1.050 | 20.42 | 30.88 | 22.05 | 75.28 | 1.085 | 21.998 |
| 150 | 1.032 | 20.99 | 31.34 | 22.53 | 76.78 | 1.275 | 22.886 |
| 200 | 1.012 | 21.62 | 31.82 | 23.05 | 78.40 | 1.664 | 23.927 |
| 250 | 1.002 | 21.93 | 32.05 | 23.32 | 79.20 | 2.058 | 24.506 |
| 300 | 0.997 | 22.11 | 32.19 | 23.47 | 79.66 | 2.455 | 24.879 |
| 350 | 0.993 | 22.22 | 32.27 | 23.56 | 79.94 | 2.854 | 25.150 |
| 400 | 0.991 | 22.29 | 32.32 | 23.62 | 80.12 | 3.254 | 25.363 |
| 450 | 0.990 | 22.34 | 32.36 | 23.66 | 80.25 | 3.655 | 25.541 |
| 500 | 0.988 | 22.37 | 32.38 | 23.69 | 80.34 | 4.057 | 25.698 |
| 600 | 0.987 | 22.42 | 32.42 | 23.73 | 80.46 | 4.861 | 25.974 |

Under 30 K the mesh is too coarse for the few modes that count. By 700 K the strain from warming has passed 1.7% in the mean or 3% in one direction, and a theory of first order gives no value.

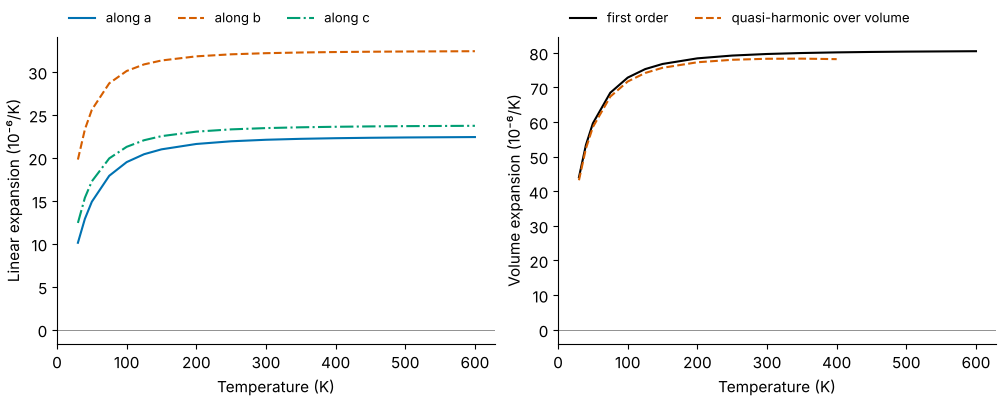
The coefficients of thermal expansion of F2, along the conventional cell's axes to first order (left) and of its volume (right). The first-order curves end before the strain from warming passes 1.7% in the mean or 3% in one direction. The quasi-harmonic curve ends where its least free energy leaves the volumes in the fit, or at 1,000 K.

#### The quasi-harmonic approximation over volume

At each of these volumes the cell's shape and the atoms were relaxed in the static potential, and the phonons were calculated again. Energies are in meV per atom, the static one being measured from the static minimum.

| Change (%) | Volume (Å³/atom) | Static energy | Static pressure (GPa) | Lowest mode (THz) | Mean (THz) | Phonons' free energy at 0 K | 300 K | 600 K | 900 K | In the fit |
| --- | --- | --- | --- | --- | --- | --- | --- | --- | --- | --- |
| −3.5 | 37.007 | 2.16 | 0.543 | 0.09 | 3.081 | 19.11 | −69.00 | −247.13 | −465.49 | yes |
| −2.0 | 37.582 | 0.67 | 0.289 | 0.09 | 3.045 | 18.89 | −70.24 | −249.59 | −469.16 | yes |
| −1.0 | 37.966 | 0.16 | 0.138 | 0.09 | 3.024 | 18.76 | −71.02 | −251.12 | −471.46 | yes |
| 0.0 | 38.349 | 0.00 | 0.000 | 0.08 | 3.004 | 18.63 | −71.81 | −252.69 | −473.80 | yes |
| 1.0 | 38.733 | 0.15 | −0.125 | 0.08 | 2.984 | 18.51 | −72.57 | −254.20 | −476.06 | yes |
| 2.0 | 39.116 | 0.59 | −0.238 | 0.07 | 2.966 | 18.40 | −73.27 | −255.59 | −478.14 | yes |
| 3.5 | 39.691 | 1.72 | −0.386 | 0.06 | 2.943 | 18.26 | −74.25 | −257.53 | −481.04 | yes |
| 5.0 | 40.267 | 3.34 | −0.511 | 0.01 | 2.923 | 18.13 | −75.19 | −259.37 | −483.79 | no |
| 7.0 | 41.034 | 6.12 | −0.645 | 0.10i | 2.897 | 17.97 | −76.31 | −261.56 | −487.05 | no |
| 9.5 | 41.992 | 10.35 | −0.762 | 0.14i | 2.873 | 17.82 | −77.52 | −263.96 | −490.62 | no |

Modes that are imaginary or under 0.1 THz are left out of the sums, and take their entropy with them. So the fit uses the longest run of volumes round the static one in which a real lowest mode keeps a third of its frequency, the share that is left out changes by under 0.05%, the cell relaxed, and the results lie on smooth curves.

The static energy is fitted by a third-order Birch–Murnaghan curve, which gives the calculated pressures within 0.01 GPa, and the phonons' free energy by a parabola, which misses it at 300 K by at most 0.026 meV per atom. Their sum F is least at the equilibrium volume. There B = V·∂²F/∂V², α = (∂s/∂V)/B with s the entropy, and Cp = Cv + T·V·B·α².

| T (K) | Volume (Å³/atom) | B (GPa) | α volume (10⁻⁶/K) | The same to first order | Cp (J/(K mol of atoms)) |
| --- | --- | --- | --- | --- | --- |
| 0 | 38.4975 | 13.0 | 0.0 | 0.0 | 0.000 |
| 50 | 38.5606 | 12.9 | 58.5 | 59.6 | 14.500 |
| 75 | 38.6224 | 12.8 | 67.3 | 68.5 | 18.408 |
| 100 | 38.6895 | 12.6 | 71.7 | 72.8 | 20.646 |
| 125 | 38.7599 | 12.5 | 74.2 | 75.3 | 22.009 |
| 150 | 38.8331 | 12.4 | 75.7 | 76.8 | 22.887 |
| 200 | 38.9821 | 12.2 | 77.3 | 78.4 | 23.908 |
| 250 | 39.1338 | 12.0 | 78.0 | 79.2 | 24.466 |
| 300 | 39.2868 | 11.8 | 78.3 | 79.7 | 24.817 |
| 350 | 39.4411 | 11.6 | 78.3 | 79.9 | 25.061 |
| 400 | 39.5955 | 11.5 | 78.2 | 80.1 | 25.245 |

By 450 K the least free energy has left the volumes in the fit, and no value is given.

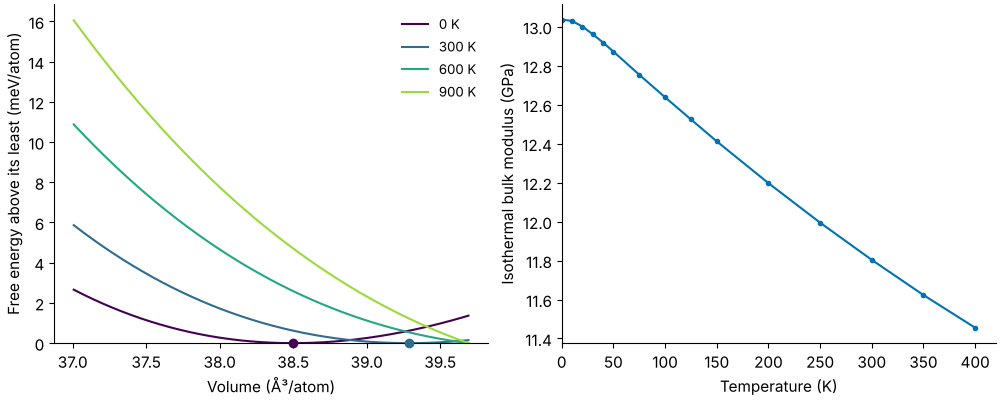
The fitted quasi-harmonic free energy of F2 against volume, each curve measured from its own lowest value, with a dot on each minimum that lies inside the range (left). The bulk modulus is the curvature at the minimum (right).

#### Error bars

The first-order calculation was repeated with a supercell of 440 atoms, a mesh of 8×4×4 and strains of ±1.0%. Its lowest mode is 0.07 THz. At 300 K the two runs give the following.

| Run | α along a (10⁻⁶/K) | along b | along c | α volume | γ = αBV/Cv | Static B (GPa) | Cp (J/(K mol of atoms)) | Entropy (J/(K mol of atoms)) |
| --- | --- | --- | --- | --- | --- | --- | --- | --- |
| Main | 22.11 | 32.19 | 23.47 | 79.66 | 1.00 | 13.16 | 24.88 | 48.70 |
| Repeated | 21.23 | 34.14 | 22.70 | 79.27 | 0.99 | 13.16 | 24.87 | 48.70 |

The fit over volume was repeated without an outer volume.

| Fit | B (GPa) | α volume (10⁻⁶/K) |
| --- | --- | --- |
| All volumes | 11.80 | 78.28 |
| Without the smallest | 12.00 | 76.34 |

| Value | Source | Arithmetic | Change |
| --- | --- | --- | --- |
| Volume expansion, first order (10⁻⁶/K) | supercell, mesh and strain | 79.27 − 79.66 | −0.39 |
| Volume expansion, first order (10⁻⁶/K) | the two theories | 78.28 − 79.66 | −1.38 |
| Volume expansion, quasi-harmonic over volume (10⁻⁶/K) | the two theories | 79.66 − 78.28 | 1.38 |
| Volume expansion, quasi-harmonic over volume (10⁻⁶/K) | the fit's range | 76.34 − 78.28 | −1.94 |
| Grüneisen parameter, αBV/Cv | supercell, mesh and strain | 0.99 − 1.00 | −0.01 |
| Grüneisen parameter, αBV/Cv | the two theories | −1.38 × 0.0125, which is BV/Cv in 10⁶ K | −0.02 |
| Cp (J/(K mol of atoms)) | supercell, mesh and strain | 24.87 − 24.88 | −0.01 |
| Cp (J/(K mol of atoms)) | the expansion's bar | 2 × 1.43/79.66 × 0.59, which is Cp − Cv | 0.02 |
| Vibrational entropy (J/(K mol of atoms)) | supercell, mesh and strain | 48.70 − 48.70 | 0.00 |
| Static bulk modulus (GPa) | supercell, mesh and strain | 13.16 − 13.16 | 0.00 |
| Bulk modulus, quasi-harmonic over volume (GPa) | the fit's range | 12.00 − 11.80 | 0.20 |

A value's bar is the root of the sum of the squares of its changes, and at least one in the last place that is printed.

### The polymorph's values

| At 300 K | Value | Error bar | The bar covers |
| --- | --- | --- | --- |
| Volume expansion, first order (10⁻⁶/K) | 79.7 | ±1.4 | supercell, mesh and strain; the two theories |
| Volume expansion, quasi-harmonic over volume (10⁻⁶/K) | 78.3 | ±2.4 | the two theories; the fit's range |
| Grüneisen parameter, αBV/Cv | 1.00 | ±0.02 | supercell, mesh and strain; the two theories |
| Cp (J/(K mol of atoms)) | 24.88 | ±0.02 | supercell, mesh and strain; the expansion's bar |
| Vibrational entropy (J/(K mol of atoms)) | 48.70 | ±0.01 | supercell, mesh and strain |
| Static bulk modulus (GPa) | 13.2 | ±0.1 | supercell, mesh and strain |
| Bulk modulus, quasi-harmonic over volume (GPa) | 11.8 | ±0.2 | the fit's range |
| Cp (J/(g K)) | 0.224 | ±0.001 | supercell, mesh and strain; the expansion's bar |
| Debye temperature of the hot limit, from the mean square frequency (K) | 221 | not calculated | nothing |

The linear expansion of F2 at 300 K, to first order and in 10⁻⁶/K, is:

| Run | Along a | Along b | Along c | Least principal value | Middle | Greatest |
| --- | --- | --- | --- | --- | --- | --- |
| Main | 22.1 | 32.2 | 23.5 | 22.0 | 23.4 | 34.2 |
| Repeated with other settings | 21.2 | 34.1 | 22.7 | 21.2 | 22.7 | 35.4 |

As a test, six supercells were drawn from the harmonic phonons' own distribution of displacements, with zero-point motion. This is the rms force that the harmonic constants miss in them, as a share of the whole, at the first of 100, 300 and 600 K where it passes 40%. The test's supercell is smaller than the phonons', and has harmonic constants of its own. A large share need not shift an element's mean frequency much.

| T (K) | All atoms of F2 | Sc | Sn | I |
| --- | --- | --- | --- | --- |
| 600 | 35% | 33% | 41% | 35% |

No bar covers anharmonicity beyond the quasi-harmonic level or the functional's error. With the force constants interpolated between the supercell's own wave vectors, F2 has imaginary modes down to 0.09i THz, which are left out of any sum that meets them. At q = (0, −1/9, 1/9) in the conventional cell's reciprocal axes, interpolation gives 0.09i THz, and a supercell that holds that wave vector gives 0.13 THz. So that mode is an artefact of the interpolation. For Sn in F2 41% of the rms force isn't harmonic at 600 K, so that element's motion is rough from there. No separate long-range electric term is added to the phonons, so the splitting of longitudinal from transverse optical modes is missing at Γ and rough near it. Values above room temperature assume that the phase survives.

The route over volume fits a parabola to the phonons' free energy and entropy. On the same volumes, other polynomials give:

| T (K) | Fit | Volume expansion (10⁻⁶/K) | Bulk modulus (GPa) |
| --- | --- | --- | --- |
| 300 | Parabola, as above | 78.3 | 11.8 |
| 300 | Cubic | 71.8 | 12.7 |
| 300 | Quartic | 68.9 | 13.2 |
| 400 | Parabola, as above | 78.2 | 11.5 |
| 400 | Cubic | 66.0 | 13.1 |
| 400 | Quartic | 58.5 | 14.6 |

So these quasi-harmonic values hang on the fit's order, which no bar covers. The higher orders also follow the noise more, so they don't replace the parabola's.

## Thermal conductivity of the lattice of polymorph F2

The phonons here are calculated in the learned interatomic potential that was used for the structure search.

Phonons carry heat in two ways. Each mode travels as a particle until it is scattered, which gives κ = Σ c·v·v·τ/V from its heat capacity c, group velocity v and lifetime τ. Where branches lie closer together than their widths, heat also passes between them like a wave. That second part, the coherence, comes from the terms of the Green–Kubo formula that join two different branches at one wave vector, each weighted by a Lorentzian of their difference in frequency with the sum of their widths. It is negligible in simple crystals, but its share grows with temperature, and it can dominate in large or soft cells. Both need the modes' widths, and so the cubic part of the energy.

Polymorph F2's values are those of ordering F2-1 (P-1, 44 atoms) alone. It stands for 100% of the weight at 300 K, which is its own and that of any other orderings that weren't calculated and are assigned to it. It is periodic, so disorder among the sites isn't included.

### Polymorph F2

The structure (44 atoms in the primitive cell) is at rest in the potential, and its harmonic constants come from a supercell of 1056 atoms.

#### How anharmonic it is

Six supercells were drawn at each temperature from the harmonic phonons' own distribution of displacements, with zero-point motion and without modes under 0.3 THz. The measure is the rms of the force that the harmonic constants miss, over the rms of the whole force. The test's supercell is smaller than the phonons', and has harmonic constants of its own. Perturbation theory is taken here to be rough where that passes 0.4.

| T (K) | All atoms | Sc | Sn | I |
| --- | --- | --- | --- | --- |
| 100 | 0.170 | 0.160 | 0.177 | 0.176 |
| 300 | 0.265 | 0.271 | 0.278 | 0.260 |
| 600 | 0.350 | 0.329 | 0.414 | 0.348 |

#### Third-order force constants

Each atom of the primitive cell was moved by ±0.03 Å along each axis, together with each atom within 6.87 Å of it, in a supercell of 88 atoms. That took 51,696 supercells. From the force F on a third atom, Φ = −[F(+,+) − F(+,−) − F(−,+) + F(−,−)]/(4h²), where h is the step. The constants were kept for the 24,068 ordered sets of three atoms, the first in the primitive cell, that all lie within that range of one another. They should not depend on the order of the three, and averaging over the orders changed them by 1.46%. They should also sum to zero over any one atom, since moving the whole crystal costs nothing. The cut-off breaks that rule slightly, and restoring it changed them by 1.94%.

#### Widths

A mode decays into two others, or merges with one, at a rate given by the golden rule, and its width is that rate over 2π. The sum runs over a mesh of 96 wave vectors, of which 50 are distinct, with tetrahedra for the conservation of energy. Natural isotopes add a width that doesn't depend on temperature. Widths here are full widths in THz, and a lifetime is τ = 1/(2π × width). These are the optical modes at Γ. The rule fails for a mode that is wider than its frequency, and overstates the isotopes' width in a flat branch. No separate long-range electric term is added to the phonons, so the splitting of longitudinal from transverse optical modes is missing at Γ and rough near it.

| Mode | THz | Width at 100 K | 300 K | 600 K | From isotopes | Lifetime at 300 K (ps) |
| --- | --- | --- | --- | --- | --- | --- |
| 4 | 0.49 | 0.0059 | 0.0181 | 0.0363 | 0.0000 | 8.79 |
| 5 | 0.51 | 0.0071 | 0.0223 | 0.0448 | 0.0000 | 7.13 |
| 6 | 0.52 | 0.0049 | 0.0151 | 0.0303 | 0.0000 | 10.5 |
| 7 | 0.57 | 0.0056 | 0.0177 | 0.0356 | 0.0000 | 8.98 |
| 8 | 0.60 | 0.0043 | 0.0135 | 0.0272 | 0.0000 | 11.8 |
| 9 | 0.66 | 0.0055 | 0.0173 | 0.0347 | 0.0000 | 9.20 |
| 10 | 0.75 | 0.0053 | 0.0165 | 0.0332 | 0.0000 | 9.61 |
| 11 | 0.78 | 0.0057 | 0.0177 | 0.0356 | 0.0000 | 8.97 |
| 12 | 0.79 | 0.0067 | 0.0212 | 0.0426 | 0.0000 | 7.50 |
| 13 | 0.91 | 0.0076 | 0.0239 | 0.0481 | 0.0000 | 6.65 |
| 14 | 0.96 | 0.0077 | 0.0244 | 0.0492 | 0.0000 | 6.50 |
| 15 | 1.03 | 0.0094 | 0.0293 | 0.0590 | 0.0000 | 5.42 |
| 16 | 1.07 | 0.0107 | 0.0329 | 0.0660 | 0.0000 | 4.83 |
| 17 | 1.17 | 0.0108 | 0.0337 | 0.0677 | 0.0000 | 4.72 |
| 18 | 1.22 | 0.0119 | 0.0372 | 0.0746 | 0.0000 | 4.28 |
| 19 | 1.22 | 0.0062 | 0.0196 | 0.0394 | 0.0000 | 8.13 |
| 20 | 1.28 | 0.0069 | 0.0219 | 0.0440 | 0.0000 | 7.27 |
| 21 | 1.28 | 0.0105 | 0.0328 | 0.0660 | 0.0001 | 4.84 |
| 22 | 1.30 | 0.0094 | 0.0296 | 0.0595 | 0.0000 | 5.38 |
| 23 | 1.32 | 0.0095 | 0.0296 | 0.0595 | 0.0001 | 5.36 |
| 24 | 1.35 | 0.0098 | 0.0309 | 0.0621 | 0.0000 | 5.15 |
| 25 | 1.36 | 0.0096 | 0.0304 | 0.0611 | 0.0000 | 5.23 |
| 26 | 1.40 | 0.0108 | 0.0341 | 0.0685 | 0.0000 | 4.67 |
| 27 | 1.43 | 0.0099 | 0.0303 | 0.0607 | 0.0000 | 5.25 |
| 28 | 1.46 | 0.0103 | 0.0318 | 0.0638 | 0.0000 | 5.00 |
| 29 | 1.49 | 0.0110 | 0.0342 | 0.0687 | 0.0000 | 4.66 |
| 30 | 1.52 | 0.0070 | 0.0220 | 0.0442 | 0.0000 | 7.24 |
| 31 | 1.53 | 0.0105 | 0.0326 | 0.0654 | 0.0000 | 4.88 |
| 32 | 1.57 | 0.0068 | 0.0214 | 0.0432 | 0.0000 | 7.42 |
| 33 | 1.59 | 0.0103 | 0.0319 | 0.0640 | 0.0000 | 4.99 |
| 34 | 1.61 | 0.0129 | 0.0398 | 0.0797 | 0.0000 | 4.00 |
| 35 | 1.67 | 0.0116 | 0.0364 | 0.0731 | 0.0000 | 4.37 |
| 36 | 1.70 | 0.0104 | 0.0327 | 0.0657 | 0.0001 | 4.85 |
| 37 | 1.73 | 0.0112 | 0.0353 | 0.0709 | 0.0001 | 4.50 |
| 38 | 1.74 | 0.0125 | 0.0389 | 0.0781 | 0.0001 | 4.09 |
| 39 | 1.74 | 0.0129 | 0.0405 | 0.0814 | 0.0000 | 3.93 |
| 40 | 1.77 | 0.0098 | 0.0312 | 0.0628 | 0.0000 | 5.10 |
| 41 | 1.78 | 0.0092 | 0.0292 | 0.0588 | 0.0001 | 5.44 |
| 42 | 1.79 | 0.0089 | 0.0282 | 0.0568 | 0.0001 | 5.63 |
| 43 | 1.88 | 0.0154 | 0.0489 | 0.0983 | 0.0006 | 3.22 |
| 44 | 1.91 | 0.0173 | 0.0551 | 0.1109 | 0.0002 | 2.88 |
| 45 | 1.98 | 0.0134 | 0.0415 | 0.0833 | 0.0002 | 3.82 |
| 46 | 1.98 | 0.0160 | 0.0509 | 0.1025 | 0.0002 | 3.11 |
| 47 | 2.02 | 0.0179 | 0.0567 | 0.1141 | 0.0002 | 2.80 |
| 48 | 2.03 | 0.0134 | 0.0413 | 0.0829 | 0.0001 | 3.84 |
| 49 | 2.04 | 0.0123 | 0.0382 | 0.0767 | 0.0001 | 4.15 |
| 50 | 2.05 | 0.0114 | 0.0357 | 0.0718 | 0.0000 | 4.45 |
| 51 | 2.06 | 0.0126 | 0.0388 | 0.0778 | 0.0002 | 4.07 |
| 52 | 2.10 | 0.0095 | 0.0306 | 0.0617 | 0.0001 | 5.19 |
| 53 | 2.15 | 0.0129 | 0.0401 | 0.0806 | 0.0000 | 3.97 |
| 54 | 2.15 | 0.0113 | 0.0356 | 0.0716 | 0.0000 | 4.47 |
| 55 | 2.16 | 0.0152 | 0.0461 | 0.0924 | 0.0000 | 3.45 |
| 56 | 2.22 | 0.0160 | 0.0488 | 0.0979 | 0.0000 | 3.26 |
| 57 | 2.26 | 0.0157 | 0.0486 | 0.0975 | 0.0001 | 3.27 |
| 58 | 2.29 | 0.0154 | 0.0478 | 0.0960 | 0.0001 | 3.33 |
| 59 | 2.31 | 0.0221 | 0.0685 | 0.1375 | 0.0001 | 2.32 |
| 60 | 2.34 | 0.0159 | 0.0503 | 0.1011 | 0.0002 | 3.16 |
| 61 | 2.36 | 0.0209 | 0.0648 | 0.1300 | 0.0003 | 2.45 |
| 62 | 2.37 | 0.0171 | 0.0532 | 0.1069 | 0.0000 | 2.99 |
| 63 | 2.38 | 0.0165 | 0.0505 | 0.1013 | 0.0000 | 3.15 |
| 64 | 2.40 | 0.0188 | 0.0570 | 0.1143 | 0.0001 | 2.79 |
| 65 | 2.49 | 0.0107 | 0.0333 | 0.0668 | 0.0000 | 4.78 |
| 66 | 2.51 | 0.0122 | 0.0380 | 0.0763 | 0.0000 | 4.19 |
| 67 | 2.55 | 0.0088 | 0.0272 | 0.0545 | 0.0000 | 5.86 |
| 68 | 2.57 | 0.0106 | 0.0320 | 0.0642 | 0.0000 | 4.97 |
| 69 | 2.64 | 0.0226 | 0.0774 | 0.1571 | 0.0000 | 2.06 |
| 70 | 2.66 | 0.0230 | 0.0774 | 0.1569 | 0.0000 | 2.06 |
| 71 | 2.69 | 0.0215 | 0.0752 | 0.1531 | 0.0000 | 2.11 |
| 72 | 2.70 | 0.0155 | 0.0506 | 0.1022 | 0.0001 | 3.14 |
| 73 | 2.70 | 0.0265 | 0.0935 | 0.1905 | 0.0000 | 1.70 |
| 74 | 2.71 | 0.0156 | 0.0501 | 0.1011 | 0.0001 | 3.17 |
| 75 | 2.74 | 0.0176 | 0.0576 | 0.1163 | 0.0002 | 2.75 |
| 76 | 2.75 | 0.0187 | 0.0625 | 0.1265 | 0.0002 | 2.54 |
| 77 | 2.77 | 0.0166 | 0.0556 | 0.1130 | 0.0000 | 2.86 |
| 78 | 2.80 | 0.0126 | 0.0388 | 0.0779 | 0.0000 | 4.10 |
| 79 | 2.96 | 0.0287 | 0.0923 | 0.1861 | 0.0000 | 1.72 |
| 80 | 2.99 | 0.0181 | 0.0593 | 0.1198 | 0.0000 | 2.68 |
| 81 | 3.01 | 0.0227 | 0.0702 | 0.1409 | 0.0001 | 2.26 |
| 82 | 3.01 | 0.0179 | 0.0565 | 0.1138 | 0.0000 | 2.82 |
| 83 | 3.02 | 0.0173 | 0.0543 | 0.1092 | 0.0000 | 2.93 |
| 84 | 3.03 | 0.0300 | 0.0921 | 0.1848 | 0.0000 | 1.73 |
| 85 | 3.03 | 0.0178 | 0.0559 | 0.1125 | 0.0000 | 2.85 |
| 86 | 3.05 | 0.0279 | 0.0858 | 0.1722 | 0.0000 | 1.85 |
| 87 | 3.07 | 0.0175 | 0.0545 | 0.1096 | 0.0000 | 2.92 |
| 88 | 3.11 | 0.0237 | 0.0727 | 0.1458 | 0.0001 | 2.19 |
| 89 | 3.15 | 0.0248 | 0.0771 | 0.1549 | 0.0002 | 2.06 |
| 90 | 3.17 | 0.0275 | 0.0837 | 0.1677 | 0.0002 | 1.90 |
| 91 | 3.21 | 0.0289 | 0.0931 | 0.1879 | 0.0003 | 1.70 |
| 92 | 3.24 | 0.0319 | 0.1008 | 0.2029 | 0.0018 | 1.55 |
| 93 | 3.52 | 0.0276 | 0.0924 | 0.1871 | 0.0009 | 1.71 |
| 94 | 3.55 | 0.0316 | 0.1094 | 0.2223 | 0.0017 | 1.43 |
| 95 | 3.55 | 0.0233 | 0.0796 | 0.1615 | 0.0006 | 1.99 |
| 96 | 3.57 | 0.0504 | 0.1742 | 0.3539 | 0.0021 | 0.903 |
| 97 | 3.58 | 0.0197 | 0.0680 | 0.1381 | 0.0002 | 2.34 |
| 98 | 3.61 | 0.0221 | 0.0756 | 0.1534 | 0.0001 | 2.10 |
| 99 | 3.61 | 0.0185 | 0.0630 | 0.1278 | 0.0000 | 2.53 |
| 100 | 3.63 | 0.0167 | 0.0548 | 0.1108 | 0.0000 | 2.90 |
| 101 | 3.68 | 0.0156 | 0.0491 | 0.0987 | 0.0000 | 3.24 |
| 102 | 3.69 | 0.0506 | 0.1740 | 0.3535 | 0.0063 | 0.883 |
| 103 | 3.72 | 0.0236 | 0.0761 | 0.1536 | 0.0000 | 2.09 |
| 104 | 3.73 | 0.0196 | 0.0628 | 0.1265 | 0.0000 | 2.54 |
| 105 | 3.86 | 0.0219 | 0.0667 | 0.1338 | 0.0000 | 2.39 |
| 106 | 3.88 | 0.0373 | 0.1117 | 0.2235 | 0.0112 | 1.30 |
| 107 | 3.93 | 0.0255 | 0.0761 | 0.1523 | 0.0094 | 1.86 |
| 108 | 4.02 | 0.0381 | 0.1148 | 0.2299 | 0.0021 | 1.36 |
| 109 | 5.26 | 0.0769 | 0.2568 | 0.5206 | 0.0000 | 0.620 |
| 110 | 5.28 | 0.0676 | 0.2073 | 0.4163 | 0.0000 | 0.768 |
| 111 | 5.33 | 0.0637 | 0.1928 | 0.3865 | 0.0000 | 0.825 |
| 112 | 5.38 | 0.0499 | 0.1549 | 0.3113 | 0.0000 | 1.03 |
| 113 | 5.83 | 0.0524 | 0.1574 | 0.3153 | 0.0000 | 1.01 |
| 114 | 5.91 | 0.0620 | 0.1811 | 0.3616 | 0.0000 | 0.879 |
| 115 | 6.18 | 0.0959 | 0.2548 | 0.5033 | 0.0000 | 0.625 |
| 116 | 6.20 | 0.1956 | 0.5137 | 1.0132 | 0.0000 | 0.310 |
| 117 | 6.21 | 0.0841 | 0.2272 | 0.4496 | 0.0000 | 0.701 |
| 118 | 6.26 | 0.1835 | 0.4814 | 0.9494 | 0.0000 | 0.331 |
| 119 | 6.27 | 0.1361 | 0.3580 | 0.7062 | 0.0000 | 0.445 |
| 120 | 6.45 | 0.0511 | 0.1386 | 0.2744 | 0.0000 | 1.15 |
| 121 | 6.46 | 0.0562 | 0.1497 | 0.2959 | 0.0000 | 1.06 |
| 122 | 6.63 | 0.0792 | 0.2086 | 0.4116 | 0.0000 | 0.763 |
| 123 | 6.65 | 0.0410 | 0.1122 | 0.2224 | 0.0000 | 1.42 |
| 124 | 6.69 | 0.0665 | 0.1758 | 0.3470 | 0.0000 | 0.905 |
| 125 | 7.04 | 0.0437 | 0.1139 | 0.2244 | 0.0000 | 1.40 |
| 126 | 7.17 | 0.0429 | 0.1103 | 0.2170 | 0.0000 | 1.44 |
| 127 | 7.24 | 0.0482 | 0.1256 | 0.2473 | 0.0000 | 1.27 |
| 128 | 7.38 | 0.0316 | 0.0822 | 0.1618 | 0.0000 | 1.94 |
| 129 | 7.41 | 0.0466 | 0.1207 | 0.2375 | 0.0000 | 1.32 |
| 130 | 7.53 | 0.0289 | 0.0752 | 0.1481 | 0.0000 | 2.12 |
| 131 | 7.65 | 0.0593 | 0.1524 | 0.2997 | 0.0000 | 1.04 |
| 132 | 8.04 | 0.3444 | 0.8514 | 1.6661 | 0.0000 | 0.187 |

Over the whole mesh at 300 K, with the branches numbered by frequency and the means weighted by heat capacity:

| Branch | Mean THz | Heat capacity (kJ/(m³ K)) | Mean speed (km/s) | Mean width (THz) | Particle conductivity (mW/(m K)) |
| --- | --- | --- | --- | --- | --- |
| 1 | 0.48 | 7.9 | 0.906 | 0.0131 | 45.8 |
| 2 | 0.53 | 8.1 | 0.816 | 0.0129 | 55.2 |
| 3 | 0.60 | 8.1 | 0.709 | 0.0152 | 42.0 |
| 4 | 0.64 | 8.2 | 0.509 | 0.0165 | 10.9 |
| 5 | 0.67 | 8.2 | 0.566 | 0.0174 | 13.5 |
| 6 | 0.71 | 8.2 | 0.548 | 0.0178 | 12.4 |
| 7 | 0.74 | 8.2 | 0.538 | 0.0184 | 9.6 |
| 8 | 0.77 | 8.2 | 0.508 | 0.0189 | 8.4 |
| 9 | 0.80 | 8.2 | 0.596 | 0.0193 | 12.0 |
| 10 | 0.85 | 8.2 | 0.531 | 0.0194 | 9.7 |
| 11 | 0.89 | 8.2 | 0.530 | 0.0205 | 9.2 |
| 12 | 0.93 | 8.2 | 0.416 | 0.0230 | 4.3 |
| 13 | 0.99 | 8.2 | 0.316 | 0.0238 | 2.3 |
| 14 | 1.02 | 8.2 | 0.402 | 0.0245 | 4.3 |
| 15 | 1.06 | 8.2 | 0.437 | 0.0250 | 5.9 |
| 16 | 1.08 | 8.2 | 0.379 | 0.0268 | 3.6 |
| 17 | 1.13 | 8.2 | 0.377 | 0.0289 | 3.2 |
| 18 | 1.15 | 8.2 | 0.379 | 0.0301 | 2.8 |
| 19 | 1.22 | 8.2 | 0.244 | 0.0258 | 1.1 |
| 20 | 1.25 | 8.2 | 0.283 | 0.0261 | 1.9 |
| 21 | 1.28 | 8.2 | 0.299 | 0.0282 | 2.1 |
| 22 | 1.30 | 8.2 | 0.303 | 0.0284 | 2.3 |
| 23 | 1.32 | 8.2 | 0.267 | 0.0268 | 2.0 |
| 24 | 1.34 | 8.2 | 0.252 | 0.0297 | 1.5 |
| 25 | 1.37 | 8.1 | 0.266 | 0.0313 | 1.5 |
| 26 | 1.39 | 8.1 | 0.256 | 0.0316 | 1.3 |
| 27 | 1.41 | 8.1 | 0.211 | 0.0317 | 0.8 |
| 28 | 1.44 | 8.1 | 0.213 | 0.0323 | 1.0 |
| 29 | 1.49 | 8.1 | 0.239 | 0.0299 | 1.4 |
| 30 | 1.52 | 8.1 | 0.294 | 0.0297 | 2.5 |
| 31 | 1.57 | 8.1 | 0.202 | 0.0338 | 0.6 |
| 32 | 1.59 | 8.1 | 0.272 | 0.0327 | 1.5 |
| 33 | 1.61 | 8.1 | 0.279 | 0.0339 | 1.5 |
| 34 | 1.63 | 8.1 | 0.287 | 0.0341 | 1.4 |
| 35 | 1.65 | 8.1 | 0.225 | 0.0340 | 0.9 |
| 36 | 1.67 | 8.1 | 0.259 | 0.0335 | 1.2 |
| 37 | 1.69 | 8.1 | 0.296 | 0.0341 | 1.6 |
| 38 | 1.71 | 8.1 | 0.265 | 0.0348 | 1.2 |
| 39 | 1.73 | 8.1 | 0.263 | 0.0350 | 1.1 |
| 40 | 1.75 | 8.1 | 0.236 | 0.0350 | 0.9 |
| 41 | 1.78 | 8.1 | 0.335 | 0.0404 | 1.8 |
| 42 | 1.80 | 8.1 | 0.288 | 0.0393 | 1.4 |
| 43 | 1.83 | 8.1 | 0.314 | 0.0429 | 1.6 |
| 44 | 1.85 | 8.1 | 0.221 | 0.0442 | 0.7 |
| 45 | 1.89 | 8.1 | 0.300 | 0.0418 | 1.2 |
| 46 | 1.91 | 8.1 | 0.277 | 0.0427 | 1.0 |
| 47 | 1.94 | 8.1 | 0.255 | 0.0439 | 0.8 |
| 48 | 1.96 | 8.1 | 0.255 | 0.0420 | 0.8 |
| 49 | 2.02 | 8.1 | 0.238 | 0.0439 | 0.8 |
| 50 | 2.04 | 8.1 | 0.243 | 0.0464 | 0.7 |
| 51 | 2.05 | 8.1 | 0.217 | 0.0474 | 0.6 |
| 52 | 2.08 | 8.1 | 0.225 | 0.0460 | 0.7 |
| 53 | 2.10 | 8.1 | 0.231 | 0.0426 | 0.7 |
| 54 | 2.12 | 8.1 | 0.288 | 0.0416 | 1.1 |
| 55 | 2.14 | 8.1 | 0.242 | 0.0436 | 0.7 |
| 56 | 2.17 | 8.1 | 0.239 | 0.0468 | 0.7 |
| 57 | 2.22 | 8.1 | 0.183 | 0.0453 | 0.4 |
| 58 | 2.24 | 8.1 | 0.211 | 0.0456 | 0.6 |
| 59 | 2.27 | 8.1 | 0.202 | 0.0452 | 0.5 |
| 60 | 2.29 | 8.1 | 0.244 | 0.0479 | 0.7 |
| 61 | 2.33 | 8.1 | 0.216 | 0.0502 | 0.5 |
| 62 | 2.35 | 8.1 | 0.186 | 0.0514 | 0.4 |
| 63 | 2.37 | 8.1 | 0.147 | 0.0517 | 0.2 |
| 64 | 2.40 | 8.1 | 0.159 | 0.0547 | 0.3 |
| 65 | 2.47 | 8.1 | 0.166 | 0.0373 | 0.4 |
| 66 | 2.49 | 8.1 | 0.194 | 0.0381 | 0.5 |
| 67 | 2.51 | 8.1 | 0.160 | 0.0382 | 0.4 |
| 68 | 2.53 | 8.1 | 0.159 | 0.0390 | 0.5 |
| 69 | 2.60 | 8.1 | 0.117 | 0.0723 | 0.1 |
| 70 | 2.62 | 8.1 | 0.121 | 0.0753 | 0.1 |
| 71 | 2.64 | 8.1 | 0.157 | 0.0787 | 0.2 |
| 72 | 2.65 | 8.1 | 0.164 | 0.0855 | 0.2 |
| 73 | 2.74 | 8.1 | 0.114 | 0.0466 | 0.2 |
| 74 | 2.76 | 8.1 | 0.129 | 0.0491 | 0.2 |
| 75 | 2.78 | 8.0 | 0.145 | 0.0556 | 0.2 |
| 76 | 2.79 | 8.0 | 0.137 | 0.0575 | 0.2 |
| 77 | 2.85 | 8.0 | 0.207 | 0.0585 | 0.4 |
| 78 | 2.87 | 8.0 | 0.190 | 0.0582 | 0.4 |
| 79 | 2.95 | 8.0 | 0.101 | 0.0701 | 0.1 |
| 80 | 2.96 | 8.0 | 0.100 | 0.0711 | 0.1 |
| 81 | 2.98 | 8.0 | 0.111 | 0.0680 | 0.1 |
| 82 | 3.00 | 8.0 | 0.114 | 0.0725 | 0.1 |
| 83 | 3.02 | 8.0 | 0.116 | 0.0756 | 0.1 |
| 84 | 3.03 | 8.0 | 0.125 | 0.0801 | 0.1 |
| 85 | 3.09 | 8.0 | 0.191 | 0.0605 | 0.3 |
| 86 | 3.11 | 8.0 | 0.178 | 0.0644 | 0.3 |
| 87 | 3.15 | 8.0 | 0.175 | 0.0691 | 0.3 |
| 88 | 3.17 | 8.0 | 0.159 | 0.0724 | 0.2 |
| 89 | 3.23 | 8.0 | 0.240 | 0.0823 | 0.5 |
| 90 | 3.27 | 8.0 | 0.260 | 0.0856 | 0.5 |
| 91 | 3.29 | 8.0 | 0.227 | 0.0903 | 0.4 |
| 92 | 3.34 | 8.0 | 0.414 | 0.0976 | 1.5 |
| 93 | 3.51 | 8.0 | 0.266 | 0.0855 | 0.5 |
| 94 | 3.55 | 8.0 | 0.160 | 0.0921 | 0.2 |
| 95 | 3.57 | 8.0 | 0.081 | 0.0741 | 0.1 |
| 96 | 3.59 | 8.0 | 0.087 | 0.0733 | 0.1 |
| 97 | 3.62 | 8.0 | 0.211 | 0.0863 | 0.4 |
| 98 | 3.63 | 8.0 | 0.104 | 0.0775 | 0.1 |
| 99 | 3.65 | 8.0 | 0.203 | 0.0980 | 0.3 |
| 100 | 3.66 | 8.0 | 0.120 | 0.0733 | 0.1 |
| 101 | 3.69 | 7.9 | 0.087 | 0.0704 | 0.1 |
| 102 | 3.71 | 7.9 | 0.093 | 0.1037 | 0.0 |
| 103 | 3.74 | 7.9 | 0.208 | 0.0914 | 0.4 |
| 104 | 3.78 | 7.9 | 0.266 | 0.0994 | 0.5 |
| 105 | 3.88 | 7.9 | 0.135 | 0.1024 | 0.1 |
| 106 | 3.92 | 7.9 | 0.156 | 0.1033 | 0.1 |
| 107 | 3.95 | 7.9 | 0.196 | 0.1164 | 0.2 |
| 108 | 4.07 | 7.9 | 0.433 | 0.1137 | 1.0 |
| 109 | 5.33 | 7.7 | 0.218 | 0.1684 | 0.1 |
| 110 | 5.36 | 7.7 | 0.184 | 0.1503 | 0.1 |
| 111 | 5.40 | 7.7 | 0.219 | 0.1461 | 0.2 |
| 112 | 5.44 | 7.7 | 0.286 | 0.1494 | 0.3 |
| 113 | 5.94 | 7.6 | 0.533 | 0.1678 | 1.0 |
| 114 | 6.01 | 7.6 | 0.468 | 0.1674 | 0.9 |
| 115 | 6.10 | 7.6 | 0.498 | 0.1891 | 0.7 |
| 116 | 6.16 | 7.6 | 0.431 | 0.2432 | 0.4 |
| 117 | 6.36 | 7.5 | 0.430 | 0.2662 | 0.4 |
| 118 | 6.40 | 7.5 | 0.459 | 0.2567 | 0.5 |
| 119 | 6.46 | 7.5 | 0.521 | 0.1998 | 0.8 |
| 120 | 6.52 | 7.5 | 0.458 | 0.2089 | 0.6 |
| 121 | 6.59 | 7.5 | 0.500 | 0.1794 | 0.7 |
| 122 | 6.68 | 7.4 | 0.644 | 0.1604 | 1.4 |
| 123 | 6.79 | 7.4 | 0.726 | 0.1441 | 1.9 |
| 124 | 6.91 | 7.4 | 1.050 | 0.1364 | 4.3 |
| 125 | 7.12 | 7.4 | 0.401 | 0.1204 | 0.6 |
| 126 | 7.21 | 7.3 | 0.532 | 0.1136 | 1.3 |
| 127 | 7.31 | 7.3 | 0.411 | 0.1110 | 1.0 |
| 128 | 7.39 | 7.3 | 0.313 | 0.1052 | 0.5 |
| 129 | 7.47 | 7.3 | 0.377 | 0.1025 | 0.7 |
| 130 | 7.54 | 7.3 | 0.454 | 0.1095 | 1.0 |
| 131 | 7.69 | 7.2 | 0.847 | 0.1424 | 2.4 |
| 132 | 7.79 | 7.2 | 0.714 | 0.1957 | 1.8 |

The heat capacity comes to 1.05 MJ/(m³ K), and the last column to 0.341 W/(m K). The mean mode moves at 0.30 km/s and has a width of 0.070 THz, against a mean spacing between branches of 8.06/132 = 0.061 THz. Weighted by the particle conductivity, the median speed is 1.02 km/s, the median lifetime 10 ps and the median mean free path 9.1 nm.

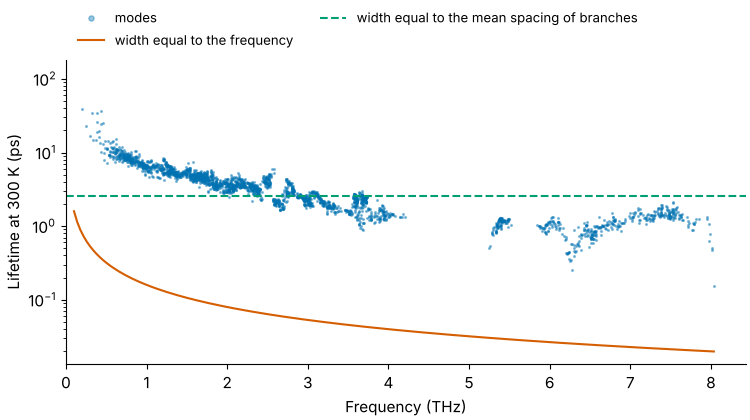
The lifetimes at 300 K of 2,500 modes of F2, picked at random from the mesh's distinct wave vectors. Modes below the dashed line overlap their neighbours, as do some above it where branches crowd. Below the solid line a mode would hardly oscillate, and none of those drawn lies there.

#### The conductivity

Conductivities are in W/(m K). x, y and z are the Cartesian axes in which the conventional cell's unit vectors are a = (1.000, 0.000, 0.000), b = (0.168, 0.986, 0.000), c = (0.002, 0.298, 0.954).

| T (K) | xx | yy | zz | yz | xz | xy | Mean as particles | Mean between branches | Mean in total | Width ÷ frequency, capped at 100%, mean by heat capacity |
| --- | --- | --- | --- | --- | --- | --- | --- | --- | --- | --- |
| 50 | 3.442 | 1.198 | 1.705 | 0.296 | −0.105 | 0.036 | 2.060 | 0.055 | 2.115 | 0.3% |
| 100 | 1.759 | 0.613 | 0.902 | 0.161 | −0.048 | 0.017 | 1.003 | 0.089 | 1.091 | 0.7% |
| 150 | 1.241 | 0.440 | 0.661 | 0.120 | −0.032 | 0.012 | 0.674 | 0.107 | 0.781 | 1.1% |
| 200 | 0.982 | 0.353 | 0.544 | 0.101 | −0.024 | 0.009 | 0.509 | 0.118 | 0.626 | 1.5% |
| 300 | 0.722 | 0.265 | 0.430 | 0.081 | −0.016 | 0.006 | 0.341 | 0.131 | 0.472 | 2.3% |
| 400 | 0.592 | 0.221 | 0.375 | 0.072 | −0.012 | 0.004 | 0.257 | 0.139 | 0.396 | 3.1% |
| 500 | 0.515 | 0.195 | 0.343 | 0.067 | −0.010 | 0.003 | 0.206 | 0.146 | 0.351 | 3.9% |
| 600 | 0.464 | 0.179 | 0.323 | 0.063 | −0.008 | 0.003 | 0.171 | 0.150 | 0.322 | 4.6% |
| 750 | 0.414 | 0.163 | 0.304 | 0.059 | −0.007 | 0.002 | 0.137 | 0.156 | 0.293 | 5.8% |
| 900 | 0.381 | 0.153 | 0.291 | 0.056 | −0.005 | 0.002 | 0.114 | 0.161 | 0.275 | 7.0% |

At 300 K the principal values are 0.231, 0.463 and 0.723, and the terms between branches give 28% of the mean. From 300 to 600 K the mean goes as T to the power −0.55, where particles with a classical heat capacity would give −1. The value at 50 K hangs on few modes, and is the least sure.

With the heat capacity C, the mean conductivity gives the diffusivity κ/C, which sets how fast a change of temperature spreads, and the effusivity √(κC), which sets how much heat a surface takes up.

| T (K) | κ (W/(m K)) | C (MJ/(m³ K)) | Diffusivity (mm²/s) | Effusivity (W √s/(m² K)) |
| --- | --- | --- | --- | --- |
| 100 | 1.09 | 0.886 | 1.23 | 980 |
| 300 | 0.472 | 1.05 | 0.449 | 700 |
| 600 | 0.322 | 1.07 | 0.300 | 590 |

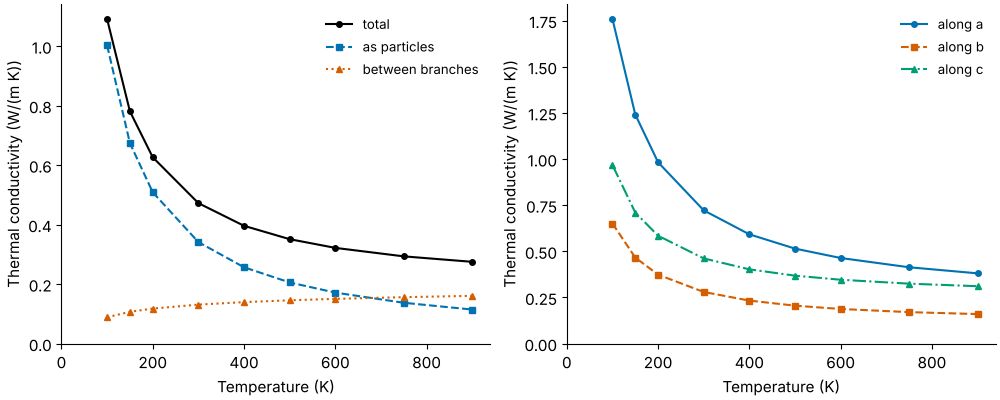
The lattice's thermal conductivity of F2, from the first run (on a mesh, with Lorentzian lines), as the mean over directions with its two parts (left), and in total along the conventional cell's axes (right).

#### Which phonons carry it

| Frequency (THz) | Particle conductivity at 300 K (mW/(m K)) |
| --- | --- |
| 0.00 to 0.40 | 69.2 |
| 0.40 to 0.80 | 139.7 |
| 0.80 to 1.21 | 46.2 |
| 1.21 to 1.61 | 22.1 |
| 1.61 to 2.01 | 18.8 |
| 2.01 to 2.41 | 9.0 |
| 2.41 to 2.82 | 3.4 |
| 2.82 to 3.22 | 2.3 |
| 3.22 to 3.62 | 3.6 |
| 3.62 to 4.02 | 2.3 |
| 4.02 to 4.42 | 0.9 |
| 4.42 to 4.83 | 0.0 |
| 4.83 to 5.23 | 0.0 |
| 5.23 to 5.63 | 0.8 |
| 5.63 to 6.03 | 1.2 |
| 6.03 to 6.44 | 3.1 |
| 6.44 to 6.84 | 5.6 |
| 6.84 to 7.24 | 5.2 |
| 7.24 to 7.64 | 4.6 |
| 7.64 to 8.04 | 3.3 |

| Mean free path up to (nm) | Share of the particle conductivity |
| --- | --- |
| 0.24 | 0.3% |
| 0.48 | 1.9% |
| 0.96 | 7.2% |
| 1.9 | 17.4% |
| 3.9 | 28.8% |
| 7.7 | 45.3% |
| 15 | 61.8% |
| 31 | 76.9% |
| 62 | 94.4% |

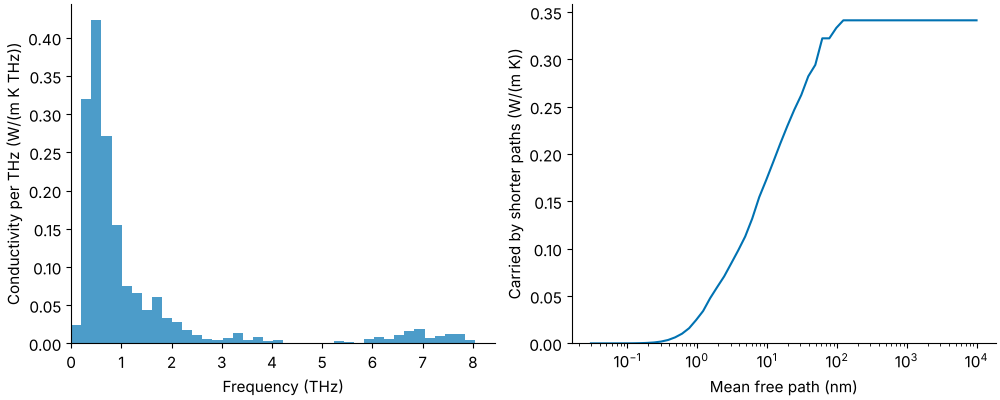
Which phonons of F2 carry the particle part of the conductivity at 300 K, by frequency (left) and accumulated over mean free path (right). Half of it comes from under 0.6 THz, and half from paths shorter than 9.1 nm.

Walls a distance L apart add a rate of about v/L to each mode. This is the mean conductivity with them, taking the terms between branches as unchanged, beside that of an isotopically pure crystal.

| T (K) | Large crystal | L = 10 nm | L = 30 nm | L = 100 nm | L = 1,000 nm | No isotopes |
| --- | --- | --- | --- | --- | --- | --- |
| 100 | 1.09 | 0.390 | 0.578 | 0.790 | 1.03 | 1.09 |
| 300 | 0.472 | 0.307 | 0.371 | 0.425 | 0.466 | 0.473 |
| 600 | 0.322 | 0.260 | 0.288 | 0.308 | 0.320 | 0.322 |

#### Convergence

At 300 K, as means over directions in W/(m K):

| Run | Wave vectors | Range of the constants (Å) | As particles | Between branches | Total |
| --- | --- | --- | --- | --- | --- |
| Main | 96 | 6.87 | 0.341 | 0.131 | 0.472 |
| Coarser mesh | 54 | 6.87 | 0.316 | 0.128 | 0.445 |
| Coarser mesh and shorter range | 54 | 5.63 | 0.356 | 0.126 | 0.482 |

The runs' differences give an error bar on the mean at 300 K. Where the finer mesh gives more, what a mesh misses is taken to go as its spacing.

| Source | Arithmetic | Change (W/(m K)) |
| --- | --- | --- |
| Mesh, carried on to an endless one | (0.472 − 0.445)/(∛(96/54) − 1) | 0.128 |
| Range of the constants | 0.482 − 0.445 | 0.037 |

The root of the sum of their squares is 0.133 W/(m K).

A finite mesh misses the longest sound waves, and relaxation times treat collisions that keep the crystal momentum as if they resisted the flow. Both tend to make the value too low, and leaving out four-phonon scattering and defects makes it too high.

### The polymorph's values

At 300 K the mean is 0.47 ± 0.13 W/(m K). That bar is the mean's alone, and covers the mesh and the range of the third-order constants, but those constants weren't tested against DFT for F2. It doesn't cover the harmonic supercell's size, four-phonon scattering, the shift of frequencies with temperature or defects, which may matter more.

At 300 K F2 conducts 0.722, 0.280 and 0.461 W/(m K) along its conventional axes a, b and c. Half of its particle part comes from mean free paths under 9.1 nm, and grains of 30 nm would bring the mean down to 0.371 W/(m K).

The formula for the coherence counts beating within one layer, chain or molecular unit as flow, even where no force joins that unit to the next. So it can overstate the conductivity across weak bonds, and with it the mean, which the bar doesn't cover. With the force constants interpolated between the supercell's own wave vectors, F2 has imaginary modes down to 0.09i THz, which are left out of any sum that meets them. At q = (0, −1/9, 1/9) in the conventional cell's reciprocal axes, interpolation gives 0.09i THz, and a supercell that holds that wave vector gives 0.13 THz. So that mode is an artefact of the interpolation. For Sn in F2 41% of the rms force isn't harmonic at 600 K, so that element's motion is rough from there. No separate long-range electric term is added to the phonons, so the splitting of longitudinal from transverse optical modes is missing at Γ and rough near it. The values are for a perfect crystal, and assume that the phase survives at each temperature.



## Inelastic neutron scattering of polymorph F2

The phonons here are calculated in the learned interatomic potential that was used for the structure search.

A neutron that creates a phonon loses that phonon's energy, so the scattering at each momentum transfer Q maps the spectrum. For one mode of angular frequency ω and eigenvector e, the strength is |Σ b·exp(−Q·U·Q/2)·(Q·e)/√m|²·(n + 1)·ħ/(2ω). Σ runs over the primitive cell's N atoms, b is the natural element's coherent scattering length in pymatgen's table, U the atom's mean square displacement, m its mass and n the mode's occupation. The dynamical matrix is taken at Q with the atoms' positions in its phases, so e already holds the phase factor through which the atoms interfere. S(Q, E) is the sum of the strengths in an energy bin, averaged over the directions of Q, and divided by N and by the bin's width. Modes under 0.1 THz are left out.

Polymorph F2's values are those of ordering F2-1 (P-1, 44 atoms) alone. It stands for 100% of the weight at 300 K, which is its own and that of any other orderings that weren't calculated and are assigned to it. It is periodic, so disorder among the sites isn't included.

### Polymorph F2

The phonons are the learned potential's, from a supercell of 1056 atoms. In each of 40 shells of Q, 0.25 1/Å thick, 100 vectors were drawn at random. The table gives S(Q, E) in thousandths of fm² per meV and atom, averaged over ranges of Q in 1/Å. Empty rows are skipped. Below the optical modes the scattering comes from few of the vectors, and is the least sure. Warming fills the low modes, but its thermal factor also weakens every one-phonon line, so the warm spectrum can lie under the cold one at high energies.

| Energy (meV) | 20 K, Q 0 to 2 | 20 K, Q 2 to 4 | 20 K, Q 4 to 6 | 20 K, Q 6 to 8 | 20 K, Q 8 to 10 | 300 K, Q 2 to 10 |
| --- | --- | --- | --- | --- | --- | --- |
| 0.0 to 0.9 | 2.4 | 18.5 | 51.0 | 226.7 | 342.5 | 605.8 |
| 0.9 to 1.7 | 5.5 | 58.8 | 152.3 | 236.3 | 645.7 | 973.5 |
| 1.7 to 2.6 | 11.9 | 111.5 | 250.5 | 495.1 | 752.2 | 1257.1 |
| 2.6 to 3.5 | 15.9 | 129.7 | 336.2 | 652.1 | 1014.0 | 1332.5 |
| 3.5 to 4.3 | 10.1 | 90.2 | 224.7 | 430.3 | 643.1 | 748.0 |
| 4.3 to 5.2 | 7.9 | 76.4 | 194.0 | 353.3 | 550.4 | 554.9 |
| 5.2 to 6.1 | 8.1 | 77.1 | 206.0 | 377.2 | 553.2 | 502.3 |
| 6.1 to 6.9 | 7.0 | 74.7 | 212.0 | 355.6 | 516.6 | 445.3 |
| 6.9 to 7.8 | 7.4 | 75.4 | 197.0 | 361.9 | 523.1 | 401.9 |
| 7.8 to 8.7 | 6.1 | 58.7 | 159.5 | 270.6 | 411.8 | 284.3 |
| 8.7 to 9.5 | 4.2 | 56.4 | 148.8 | 268.7 | 399.6 | 266.9 |
| 9.5 to 10.4 | 3.6 | 53.7 | 143.2 | 257.8 | 372.1 | 248.4 |
| 10.4 to 11.3 | 3.1 | 28.3 | 72.3 | 135.1 | 192.3 | 113.8 |
| 11.3 to 12.1 | 3.4 | 20.9 | 54.2 | 99.4 | 152.2 | 77.5 |
| 12.1 to 13.0 | 3.9 | 24.7 | 68.6 | 119.5 | 176.5 | 89.3 |
| 13.0 to 13.9 | 3.2 | 18.0 | 46.6 | 82.6 | 129.5 | 57.8 |
| 13.9 to 14.7 | 1.7 | 8.8 | 23.4 | 38.1 | 55.0 | 25.2 |
| 14.7 to 15.6 | 4.5 | 27.1 | 74.0 | 130.8 | 197.0 | 84.4 |
| 15.6 to 16.5 | 2.8 | 13.7 | 34.6 | 67.7 | 98.6 | 38.8 |
| 16.5 to 17.3 | 0.7 | 4.6 | 9.5 | 19.0 | 25.9 | 10.9 |
| 17.3 to 18.2 | 0.1 | 0.2 | 0.7 | 0.9 | 1.0 | 0.5 |
| 21.7 to 22.5 | 12.5 | 68.4 | 175.4 | 316.9 | 486.5 | 188.6 |
| 22.5 to 23.4 | 1.9 | 9.9 | 28.7 | 47.8 | 73.1 | 28.8 |
| 23.4 to 24.3 | 0.3 | 3.1 | 4.3 | 9.3 | 24.3 | 6.8 |
| 24.3 to 25.1 | 6.5 | 45.3 | 112.0 | 205.9 | 291.1 | 111.1 |
| 25.1 to 26.0 | 6.0 | 37.0 | 95.0 | 157.0 | 239.5 | 87.2 |
| 26.0 to 26.9 | 7.1 | 42.2 | 113.0 | 198.5 | 295.9 | 102.6 |
| 26.9 to 27.7 | 8.0 | 50.1 | 121.5 | 226.1 | 356.0 | 115.8 |
| 27.7 to 28.6 | 4.6 | 29.3 | 77.0 | 138.0 | 212.8 | 71.4 |
| 28.6 to 29.5 | 3.2 | 21.9 | 49.0 | 96.1 | 140.9 | 48.4 |
| 29.5 to 30.3 | 5.3 | 31.9 | 83.6 | 176.3 | 222.6 | 79.1 |
| 30.3 to 31.2 | 7.8 | 48.1 | 127.9 | 234.0 | 352.9 | 115.0 |
| 31.2 to 32.1 | 3.3 | 22.2 | 57.4 | 94.5 | 138.1 | 46.9 |
| 32.1 to 32.9 | 1.6 | 7.3 | 22.4 | 33.4 | 54.0 | 17.1 |
| 32.9 to 33.8 | 0.6 | 4.1 | 8.9 | 12.2 | 24.0 | 6.9 |

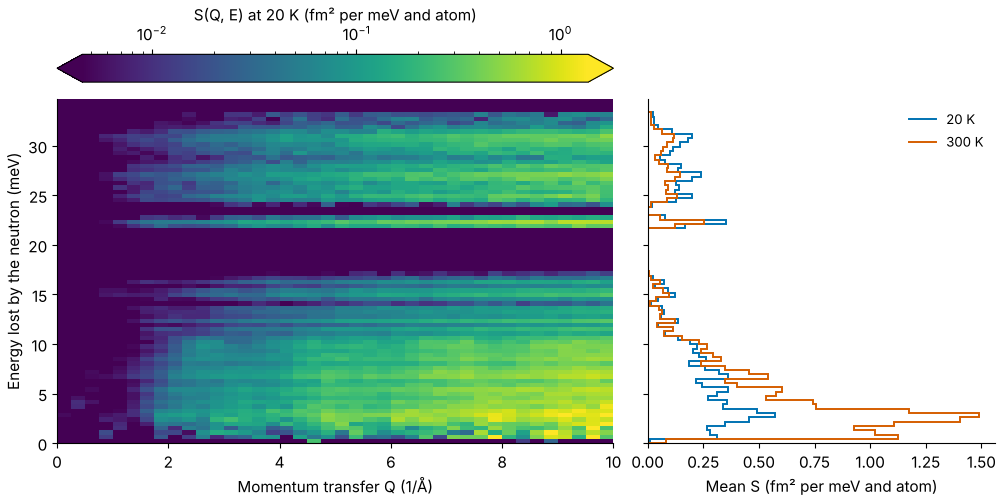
The coherent one-phonon scattering by a powder of F2 at 20 K (left, on a logarithmic scale), and its mean over Q from 2 to 10 1/Å at two temperatures (right). The speckle comes from sampling 100 vectors in each shell of Q.

These are the peaks of the mean spectrum at 20 K. A peak is a bin, 0.43 meV wide, that stands over three combined standard errors above the dip between it and any higher one. The search starts after the first bin that lies wholly above 0.1 THz, and at most the ten highest are listed.

| Energy (meV) | THz | S (fm² per meV and atom) | Standard error of S over ten batches of directions |
| --- | --- | --- | --- |
| 2.8 | 0.68 | 0.5746 | ±0.0192 |
| 5.4 | 1.31 | 0.3604 | ±0.0034 |
| 6.7 | 1.62 | 0.3630 | ±0.0083 |
| 8.5 | 2.04 | 0.2641 | ±0.0044 |
| 9.8 | 2.36 | 0.2237 | ±0.0040 |
| 12.4 | 2.99 | 0.1354 | ±0.0020 |
| 22.3 | 5.40 | 0.3544 | ±0.0082 |
| 24.9 | 6.03 | 0.2001 | ±0.0071 |
| 27.1 | 6.55 | 0.2397 | ±0.0045 |
| 31.0 | 7.50 | 0.1981 | ±0.0057 |

### Limits

As a test, six supercells were drawn from the harmonic phonons' own distribution of displacements, with zero-point motion. This is the rms force that the harmonic constants miss in them, as a share of the whole, at the first of 100, 300 and 600 K where it passes 40%. The test's supercell is smaller than the phonons', and has harmonic constants of its own. A large share need not shift an element's mean frequency much.

| T (K) | All atoms of F2 | Sc | Sn | I |
| --- | --- | --- | --- | --- |
| 600 | 35% | 33% | 41% | 35% |

The bars cover the sampling alone. Incoherent scattering, absorption, scattering by several phonons and the modes' widths are left out, as is which Q and E an instrument can reach. With the force constants interpolated between the supercell's own wave vectors, F2 has imaginary modes down to 0.09i THz, which are left out of any sum that meets them. At q = (0, −1/9, 1/9) in the conventional cell's reciprocal axes, interpolation gives 0.09i THz, and a supercell that holds that wave vector gives 0.13 THz. So that mode is an artefact of the interpolation. For Sn in F2 41% of the rms force isn't harmonic at 600 K, so that element's motion is rough from there. No separate long-range electric term is added to the phonons, so the splitting of longitudinal from transverse optical modes is missing at Γ and rough near it.

## Powder patterns and thermal motion of polymorph F2

DFT here is VASP in r²SCAN+rVV10.

The phonons here are calculated in the learned interatomic potential that was used for the structure search.

A powder pattern is how a laboratory would recognise the phase. The lines' places follow from the cell by Bragg's law, λ = 2d sin θ, and their strengths from the structure factor F = Σ f·exp(−2π² g·U·g)·exp(2πi g·r), summed over the atoms. Here g is the reciprocal vector of length 1/d, r an atom's place, U its tensor of mean square displacements, and f its scattering strength. For X-rays f starts at the atomic number and falls with sin θ/λ, and for neutrons it's a fixed length, which doesn't grow with the atomic number. Both come from standard tables for neutral, natural atoms. The wavelength is set to λ = 1.5406 Å (copper Kα₁) throughout.

Polymorph F2's values are those of ordering F2-1 (P-1, 44 atoms) alone. It stands for 100% of the weight at 300 K, which is its own and that of any other orderings that weren't calculated and are assigned to it. It is periodic, so disorder among the sites isn't included.

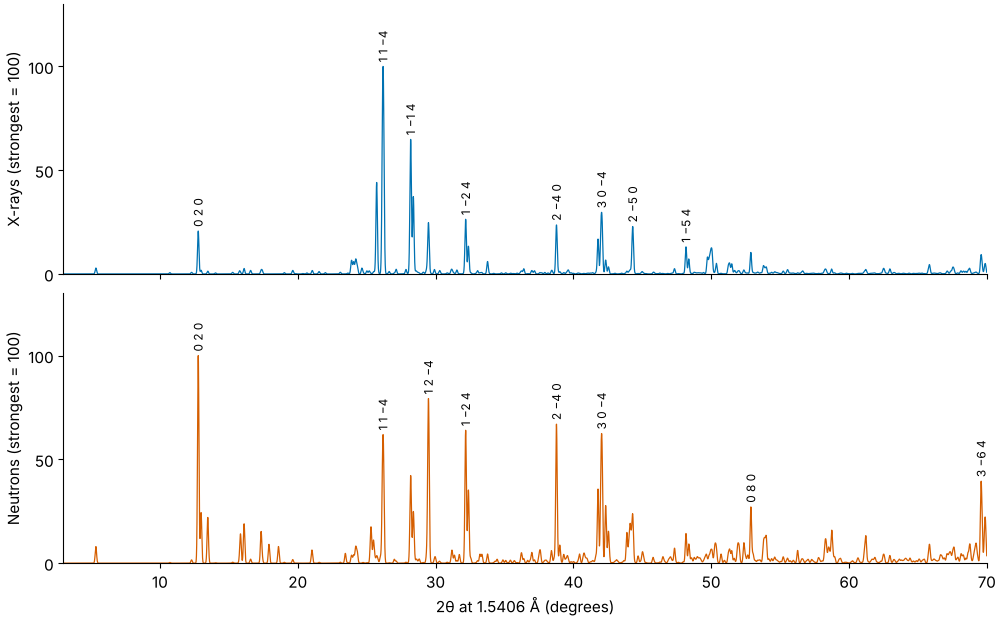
The calculated powder pattern of F2, for X-rays (top) and neutrons (bottom). Lines are given a full width of 0.12°, and some strong peaks are labelled, in the conventional cell of F2, by the reflection that adds the most at their top.

### Polymorph F2

DFT's static cell, in P-1, has a = 7.373, b = 14.558 and c = 17.154 Å, with α = 72.8°, β = 89.9° and γ = 80.4°. The thermal strain comes from the learned potential's phonons in twelve strained cells. To first order it is the elastic compliance times Σ E·γ/V, where E is a mode's energy with its zero-point part, γ its Grüneisen tensor and V the volume. At 300 K that gives 0.69%, 0.98% and 0.73% along a, b and c. The cell then has a = 7.424, b = 14.701 and c = 17.279 Å, with α = 72.9°, β = 89.9° and γ = 80.5°, which is 2.5% larger in volume. The fractional coordinates are left as DFT's.

#### Thermal motion

An atom of mass m has U = Σ E·e·e*/(m·ω²), averaged over the mesh's wave vectors and summed over the branches, where E is a mode's energy with its zero-point part and e the atom's part of its eigenvector. These come from the learned potential's harmonic phonons, on a mesh of 12×6×6. A finite mesh misses a little of the longest waves' motion. At 300 K the distinct sites have the following, in Å², with B = 8π²U for the mean.

| Element and Wyckoff letter | x | y | z | Least U | Middle | Greatest | Mean U | B |
| --- | --- | --- | --- | --- | --- | --- | --- | --- |
| Sc i | 0.2490 | 0.9971 | 0.8010 | 0.0172 | 0.0204 | 0.0226 | 0.0201 | 1.58 |
| Sc i | 0.2458 | 0.4969 | 0.8014 | 0.0173 | 0.0210 | 0.0231 | 0.0205 | 1.62 |
| Sc i | 0.7505 | 0.5006 | 0.4406 | 0.0171 | 0.0202 | 0.0221 | 0.0198 | 1.56 |
| Sc i | 0.7498 | 0.0002 | 0.4409 | 0.0169 | 0.0190 | 0.0221 | 0.0193 | 1.53 |
| Sn i | 0.2527 | 0.5032 | 0.0736 | 0.0218 | 0.0236 | 0.0387 | 0.0280 | 2.21 |
| Sn i | 0.2506 | 0.0010 | 0.0746 | 0.0219 | 0.0227 | 0.0389 | 0.0278 | 2.20 |
| I i | 0.3566 | 0.1265 | 0.8858 | 0.0185 | 0.0271 | 0.0305 | 0.0254 | 2.00 |
| I i | 0.0500 | 0.6274 | 0.8849 | 0.0192 | 0.0285 | 0.0331 | 0.0269 | 2.13 |
| I i | 0.8587 | 0.1314 | 0.0480 | 0.0200 | 0.0286 | 0.0299 | 0.0262 | 2.07 |
| I i | 0.5650 | 0.6317 | 0.0483 | 0.0189 | 0.0285 | 0.0343 | 0.0272 | 2.15 |
| I i | 0.4688 | 0.3787 | 0.4748 | 0.0180 | 0.0208 | 0.0360 | 0.0249 | 1.97 |
| I i | 0.1130 | 0.8803 | 0.4731 | 0.0178 | 0.0200 | 0.0316 | 0.0231 | 1.83 |
| I i | 0.9660 | 0.3785 | 0.5853 | 0.0176 | 0.0206 | 0.0359 | 0.0247 | 1.95 |
| I i | 0.6122 | 0.8772 | 0.5852 | 0.0178 | 0.0205 | 0.0330 | 0.0238 | 1.88 |
| I i | 0.1371 | 0.8770 | 0.7100 | 0.0177 | 0.0184 | 0.0335 | 0.0232 | 1.83 |
| I i | 0.4405 | 0.3767 | 0.7105 | 0.0182 | 0.0194 | 0.0356 | 0.0244 | 1.93 |
| I i | 0.5280 | 0.6185 | 0.7740 | 0.0217 | 0.0254 | 0.0433 | 0.0301 | 2.38 |
| I i | 0.8890 | 0.1201 | 0.7718 | 0.0211 | 0.0260 | 0.0389 | 0.0286 | 2.26 |
| I i | 0.0361 | 0.6244 | 0.1667 | 0.0220 | 0.0247 | 0.0427 | 0.0298 | 2.35 |
| I i | 0.3893 | 0.1245 | 0.1655 | 0.0205 | 0.0261 | 0.0399 | 0.0288 | 2.28 |
| I i | 0.6357 | 0.8806 | 0.3490 | 0.0183 | 0.0187 | 0.0339 | 0.0236 | 1.87 |
| I i | 0.9441 | 0.3800 | 0.3492 | 0.0183 | 0.0194 | 0.0372 | 0.0249 | 1.97 |

| T (K) | Mean U of Sc | Mean U of Sn | Mean U of I |
| --- | --- | --- | --- |
| 0 | 0.0027 | 0.0024 | 0.0023 |
| 100 | 0.0073 | 0.0096 | 0.0089 |
| 200 | 0.0135 | 0.0187 | 0.0174 |
| 300 | 0.0199 | 0.0279 | 0.0260 |
| 400 | 0.0264 | 0.0372 | 0.0346 |
| 600 | 0.0394 | 0.0557 | 0.0518 |
| 900 | 0.0590 | 0.0835 | 0.0777 |

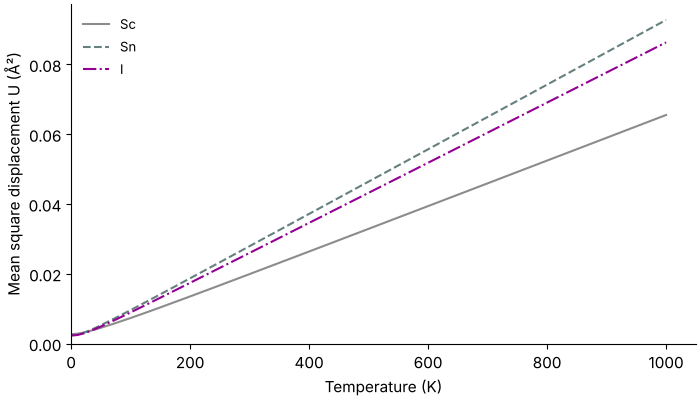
The harmonic mean square displacement along one direction in F2, averaged over directions and over each element's atoms. What remains at 0 K is zero-point motion.

#### The strongest X-ray line, worked through

For 2 −1 0, d = 3.3937 Å, so 2θ = 26.24° and sin θ/λ = 0.1473 per Å. Each element's sum is over its atoms in the calculated cell of 44, and holds their phases and thermal factors.

| Element | f (electrons) | Sum, real part | Imaginary part |
| --- | --- | --- | --- |
| Sc | 16.73 | −0.001 | 0.000 |
| Sn | 43.47 | −0.002 | 0.000 |
| I | 45.89 | −25.331 | 0.000 |

Adding f times each sum gives |F| = 1162.5 electrons. The line's strength is |F|² times the number of equivalent reflections, 2, times the Lorentz and polarisation factor (1 + cos²2θ)/(sin²θ·cos θ) = 36.0. Neutrons have the same form without the factor 1 + cos²2θ.

#### Lines

From 2θ = 3.1° to 70°, 313 distinct reflections reach 1% of the strongest for X-rays or for neutrons. These are the 150 strongest. Reflections that overlap are listed apart.

| h k l | d (Å) | 2θ (°) | Equivalents | X-ray F (electrons) | X-ray strength (strongest = 100) | Neutron F (fm) | Neutron strength (strongest = 100) |
| --- | --- | --- | --- | --- | --- | --- | --- |
| 0 0 1 | 16.4936 | 5.35 | 2 | 57.8 | 6.3 | 14.9 | 8.0 |
| 0 2 0 | 6.9201 | 12.78 | 2 | 373.1 | 45.4 | 125.1 | 100.0 |
| 1 0 −1 | 6.8110 | 12.99 | 2 | 110.9 | 3.9 | 62.7 | 24.3 |
| 1 0 1 | 6.5664 | 13.47 | 2 | 100.1 | 2.9 | 61.8 | 22.0 |
| 1 0 −2 | 5.6106 | 15.78 | 2 | 123.0 | 3.2 | 19.6 | 1.6 |
| 1 2 1 | 5.5867 | 15.85 | 2 | 49.8 | 0.5 | 56.7 | 13.4 |
| 0 0 3 | 5.4979 | 16.11 | 2 | 168.3 | 5.8 | 68.4 | 18.9 |
| 1 0 2 | 5.3423 | 16.58 | 2 | 138.3 | 3.7 | 22.4 | 1.9 |
| 0 2 3 | 5.1097 | 17.34 | 2 | 139.4 | 3.4 | 64.8 | 14.7 |
| 1 2 2 | 5.0856 | 17.42 | 2 | 136.2 | 3.2 | 23.4 | 1.9 |
| 1 2 −1 | 4.9478 | 17.91 | 2 | 17.1 | 0.0 | 52.6 | 9.1 |
| −1 2 1 | 4.7657 | 18.60 | 2 | 1.9 | 0.0 | 51.3 | 8.0 |
| −1 2 2 | 4.5167 | 19.64 | 2 | 156.0 | 3.3 | 24.6 | 1.7 |
| 1 −2 1 | 4.2217 | 21.03 | 2 | 42.7 | 0.2 | 46.1 | 5.1 |
| 1 2 −2 | 4.2152 | 21.06 | 2 | 168.4 | 3.3 | 24.0 | 1.4 |
| 0 2 −3 | 3.7896 | 23.46 | 2 | 11.3 | 0.0 | 49.2 | 4.7 |
| 1 1 4 | 3.7228 | 23.88 | 2 | 293.2 | 7.8 | 33.0 | 2.0 |
| −1 1 4 | 3.7158 | 23.93 | 2 | 299.6 | 8.1 | 34.0 | 2.2 |
| 1 −2 2 | 3.6967 | 24.05 | 2 | 169.6 | 2.6 | 25.5 | 1.2 |
| 2 1 0 | 3.6961 | 24.06 | 2 | 331.8 | 9.8 | 37.4 | 2.6 |
| 1 2 4 | 3.6769 | 24.19 | 2 | 303.8 | 8.1 | 48.4 | 4.3 |
| 1 0 −4 | 3.6701 | 24.23 | 2 | 313.8 | 8.6 | 48.1 | 4.2 |
| 2 0 0 | 3.6565 | 24.32 | 2 | 289.5 | 7.3 | 52.3 | 5.0 |
| 0 4 1 | 3.6094 | 24.65 | 2 | 191.6 | 3.1 | 1.9 | 0.0 |
| 2 0 −1 | 3.6076 | 24.66 | 2 | 182.7 | 2.8 | 1.5 | 0.0 |
| 1 2 −3 | 3.5564 | 25.02 | 2 | 199.1 | 3.2 | 12.0 | 0.2 |
| 2 0 1 | 3.5332 | 25.19 | 2 | 199.3 | 3.2 | 0.9 | 0.0 |
| 1 0 4 | 3.5183 | 25.29 | 2 | 72.6 | 0.4 | 74.8 | 9.4 |
| −1 2 4 | 3.5125 | 25.34 | 2 | 62.2 | 0.3 | 75.8 | 9.6 |
| 2 2 0 | 3.4911 | 25.49 | 2 | 43.1 | 0.1 | 79.8 | 10.6 |
| 1 4 1 | 3.4783 | 25.59 | 2 | 97.6 | 0.7 | 39.5 | 2.6 |
| 0 4 0 | 3.4601 | 25.73 | 2 | 1114.7 | 95.9 | 43.3 | 3.1 |
| 1 4 2 | 3.4492 | 25.81 | 2 | 183.1 | 2.6 | 30.7 | 1.5 |
| 0 4 3 | 3.4243 | 26.00 | 2 | 45.6 | 0.2 | 43.3 | 3.0 |
| 1 3 4 | 3.4056 | 26.15 | 2 | 1095.0 | 89.4 | 126.1 | 25.1 |
| 1 1 −4 | 3.4001 | 26.19 | 2 | 1114.6 | 92.3 | 128.1 | 25.8 |
| 0 2 5 | 3.3967 | 26.21 | 2 | 183.9 | 2.5 | 27.1 | 1.2 |
| 2 −1 0 | 3.3937 | 26.24 | 2 | 1162.5 | 100.0 | 133.8 | 28.1 |
| 1 4 3 | 3.2825 | 27.14 | 2 | 237.1 | 3.9 | 22.0 | 0.7 |
| 1 −2 3 | 3.2010 | 27.85 | 2 | 233.5 | 3.6 | 17.8 | 0.4 |
| 1 −1 4 | 3.1646 | 28.18 | 2 | 1096.9 | 76.6 | 128.3 | 22.5 |
| −1 3 4 | 3.1604 | 28.21 | 2 | 1091.0 | 75.5 | 127.8 | 22.3 |
| 2 3 0 | 3.1413 | 28.39 | 2 | 1140.4 | 81.4 | 133.4 | 24.0 |
| 1 4 4 | 3.0301 | 29.45 | 2 | 586.8 | 19.9 | 150.3 | 28.5 |
| 1 2 −4 | 3.0261 | 29.49 | 2 | 595.6 | 20.5 | 153.3 | 29.5 |
| 2 −2 0 | 3.0247 | 29.51 | 2 | 576.7 | 19.2 | 152.1 | 29.0 |
| 1 3 5 | 2.9842 | 29.92 | 2 | 288.1 | 4.6 | 33.9 | 1.4 |
| −1 4 3 | 2.9469 | 30.31 | 2 | 243.5 | 3.2 | 22.5 | 0.6 |
| 1 1 −5 | 2.8703 | 31.13 | 2 | 248.1 | 3.2 | 30.6 | 1.1 |
| −2 2 3 | 2.8652 | 31.19 | 2 | 47.7 | 0.1 | 54.8 | 3.4 |
| 0 2 6 | 2.8643 | 31.20 | 2 | 238.4 | 2.9 | 44.7 | 2.3 |
| 0 4 5 | 2.8489 | 31.37 | 2 | 85.0 | 0.4 | 57.5 | 3.7 |
| −1 3 5 | 2.8335 | 31.55 | 2 | 287.5 | 4.1 | 34.0 | 1.3 |
| 2 2 −3 | 2.8184 | 31.72 | 2 | 53.6 | 0.1 | 56.5 | 3.5 |
| 1 −2 4 | 2.7803 | 32.17 | 2 | 800.3 | 30.7 | 178.7 | 34.0 |
| −1 4 4 | 2.7775 | 32.20 | 2 | 794.1 | 30.1 | 176.8 | 33.3 |
| 2 4 0 | 2.7621 | 32.39 | 2 | 786.9 | 29.2 | 178.2 | 33.5 |
| 1 −1 5 | 2.7080 | 33.05 | 2 | 263.7 | 3.1 | 32.2 | 1.1 |
| 2 4 3 | 2.6945 | 33.22 | 2 | 138.6 | 0.9 | 63.9 | 4.1 |
| 0 2 −5 | 2.6833 | 33.37 | 2 | 130.9 | 0.8 | 63.8 | 4.1 |
| 1 5 4 | 2.6533 | 33.75 | 2 | 305.5 | 4.0 | 37.7 | 1.4 |
| 2 −3 0 | 2.6517 | 33.77 | 2 | 333.7 | 4.8 | 40.8 | 1.6 |
| 1 3 −4 | 2.6506 | 33.79 | 2 | 314.5 | 4.3 | 38.4 | 1.4 |
| 2 −2 3 | 2.4772 | 36.23 | 2 | 178.9 | 1.2 | 70.8 | 4.3 |
| 0 2 7 | 2.4659 | 36.41 | 2 | 383.2 | 5.4 | 50.1 | 2.1 |
| −2 4 3 | 2.3413 | 38.42 | 2 | 195.6 | 1.2 | 72.3 | 4.0 |
| 2 −4 0 | 2.3214 | 38.76 | 2 | 761.2 | 18.5 | 178.4 | 24.1 |
| 1 6 4 | 2.3210 | 38.77 | 2 | 734.6 | 17.2 | 171.5 | 22.3 |
| 1 4 −4 | 2.3192 | 38.80 | 2 | 767.0 | 18.7 | 178.5 | 24.1 |
| 0 6 0 | 2.3067 | 39.02 | 2 | 174.0 | 1.0 | 102.9 | 7.9 |
| 2 4 −3 | 2.2907 | 39.30 | 2 | 188.5 | 1.1 | 73.4 | 4.0 |
| 2 6 3 | 2.1675 | 41.63 | 2 | 181.9 | 0.9 | 68.8 | 3.1 |
| 0 2 8 | 2.1598 | 41.79 | 2 | 1168.4 | 36.8 | 226.4 | 33.9 |
| 3 2 4 | 2.1493 | 42.00 | 2 | 1277.6 | 43.5 | 245.4 | 39.5 |
| 3 0 −4 | 2.1453 | 42.09 | 2 | 1313.1 | 45.7 | 251.6 | 41.4 |
| 1 −4 4 | 2.1334 | 42.33 | 2 | 545.0 | 7.8 | 150.8 | 14.7 |
| −1 6 4 | 2.1322 | 42.36 | 2 | 519.3 | 7.0 | 145.3 | 13.6 |
| 2 6 0 | 2.1231 | 42.55 | 2 | 535.2 | 7.4 | 150.0 | 14.4 |
| 0 4 8 | 2.0618 | 43.88 | 2 | 218.4 | 1.2 | 101.1 | 6.2 |
| 0 0 8 | 2.0617 | 43.88 | 2 | 246.0 | 1.5 | 106.7 | 6.9 |
| 3 0 4 | 2.0545 | 44.04 | 2 | 271.4 | 1.8 | 114.2 | 7.9 |
| −3 2 4 | 2.0510 | 44.12 | 2 | 268.9 | 1.7 | 114.3 | 7.9 |
| 3 4 4 | 2.0507 | 44.13 | 2 | 231.3 | 1.3 | 107.6 | 7.0 |
| 3 2 −4 | 2.0471 | 44.21 | 2 | 240.8 | 1.4 | 111.3 | 7.4 |
| 2 −5 0 | 2.0439 | 44.28 | 2 | 915.1 | 19.8 | 122.1 | 8.9 |
| 1 7 4 | 2.0428 | 44.31 | 2 | 840.9 | 16.7 | 111.7 | 7.4 |
| 1 5 −4 | 2.0415 | 44.34 | 2 | 883.7 | 18.4 | 117.8 | 8.3 |
| 3 2 5 | 2.0130 | 45.00 | 2 | 262.5 | 1.6 | 70.7 | 2.9 |
| 0 2 9 | 1.9187 | 47.34 | 2 | 486.0 | 4.8 | 112.3 | 6.7 |
| 1 −5 4 | 1.8880 | 48.16 | 2 | 867.1 | 14.7 | 118.7 | 7.3 |
| −1 7 4 | 1.8872 | 48.18 | 2 | 845.1 | 14.0 | 115.8 | 6.9 |
| 2 7 0 | 1.8801 | 48.37 | 2 | 888.3 | 15.3 | 122.4 | 7.7 |
| 0 6 8 | 1.8322 | 49.72 | 2 | 657.8 | 7.9 | 21.9 | 0.2 |
| 0 2 −8 | 1.8321 | 49.73 | 2 | 694.5 | 8.8 | 23.3 | 0.3 |
| 3 −2 4 | 1.8284 | 49.83 | 2 | 748.3 | 10.1 | 27.2 | 0.4 |
| −3 4 4 | 1.8260 | 49.90 | 2 | 753.6 | 10.2 | 28.5 | 0.4 |
| 2 1 8 | 1.8237 | 49.97 | 2 | 695.6 | 8.7 | 96.8 | 4.6 |
| 3 6 4 | 1.8231 | 49.99 | 2 | 723.7 | 9.4 | 26.3 | 0.3 |
| 3 4 −4 | 1.8205 | 50.06 | 2 | 764.4 | 10.5 | 28.7 | 0.4 |
| −2 3 8 | 1.8205 | 50.06 | 2 | 714.0 | 9.1 | 98.7 | 4.7 |
| 2 −6 0 | 1.8149 | 50.23 | 2 | 7.6 | 0.0 | 78.4 | 3.0 |
| 1 6 −4 | 1.8125 | 50.30 | 2 | 28.2 | 0.0 | 73.1 | 2.6 |
| 4 3 0 | 1.8099 | 50.38 | 2 | 787.2 | 10.9 | 110.2 | 5.8 |
| 2 5 8 | 1.7813 | 51.24 | 2 | 671.4 | 7.7 | 93.6 | 4.1 |
| 2 1 −8 | 1.7782 | 51.34 | 2 | 735.7 | 9.2 | 103.7 | 5.0 |
| 4 −1 0 | 1.7733 | 51.49 | 2 | 790.3 | 10.5 | 110.9 | 5.7 |
| 2 0 8 | 1.7592 | 51.94 | 2 | 374.1 | 2.3 | 123.8 | 7.0 |
| −2 4 8 | 1.7563 | 52.03 | 2 | 363.0 | 2.2 | 121.6 | 6.7 |
| 4 4 0 | 1.7455 | 52.37 | 2 | 470.2 | 3.6 | 143.6 | 9.3 |
| 0 8 0 | 1.7300 | 52.88 | 2 | 1185.3 | 22.2 | 243.9 | 26.4 |
| 0 6 9 | 1.7032 | 53.78 | 2 | 465.6 | 3.3 | 18.8 | 0.2 |
| 2 6 8 | 1.7028 | 53.79 | 2 | 482.3 | 3.5 | 136.4 | 8.0 |
| 2 2 −8 | 1.7000 | 53.89 | 2 | 526.3 | 4.2 | 147.5 | 9.4 |
| 4 −2 0 | 1.6968 | 54.00 | 2 | 622.0 | 5.8 | 165.8 | 11.8 |
| 2 −2 8 | 1.5823 | 58.26 | 2 | 505.6 | 3.2 | 144.2 | 7.9 |
| −2 6 8 | 1.5802 | 58.35 | 2 | 500.9 | 3.2 | 141.2 | 7.6 |
| 0 4 −8 | 1.5765 | 58.50 | 2 | 91.1 | 0.1 | 84.2 | 2.7 |
| 3 −4 4 | 1.5751 | 58.56 | 2 | 102.7 | 0.1 | 89.1 | 3.0 |
| −3 6 4 | 1.5735 | 58.62 | 2 | 104.1 | 0.1 | 87.9 | 2.9 |
| 4 6 0 | 1.5706 | 58.74 | 2 | 584.0 | 4.2 | 160.7 | 9.7 |
| 3 8 4 | 1.5699 | 58.77 | 2 | 121.3 | 0.2 | 88.4 | 2.9 |
| 3 6 −4 | 1.5683 | 58.84 | 2 | 134.4 | 0.2 | 94.4 | 3.3 |
| 2 8 8 | 1.5150 | 61.12 | 2 | 351.9 | 1.4 | 116.9 | 4.8 |
| 2 4 −8 | 1.5131 | 61.21 | 2 | 382.4 | 1.7 | 127.9 | 5.8 |
| 4 −4 0 | 1.5124 | 61.24 | 2 | 430.1 | 2.1 | 138.7 | 6.8 |
| 2 −3 8 | 1.4854 | 62.47 | 2 | 598.8 | 3.9 | 90.7 | 2.8 |
| −2 7 8 | 1.4837 | 62.55 | 2 | 579.3 | 3.6 | 88.2 | 2.7 |
| 4 7 0 | 1.4750 | 62.96 | 2 | 645.2 | 4.4 | 97.0 | 3.2 |
| 2 9 8 | 1.4189 | 65.76 | 2 | 549.6 | 2.9 | 85.7 | 2.3 |
| 4 −5 0 | 1.4173 | 65.84 | 2 | 663.1 | 4.3 | 102.3 | 3.3 |
| 2 5 −8 | 1.4173 | 65.85 | 2 | 622.8 | 3.8 | 95.9 | 2.9 |
| 5 1 4 | 1.3862 | 67.51 | 2 | 587.1 | 3.2 | 92.5 | 2.6 |
| 4 1 −8 | 1.3857 | 67.54 | 2 | 550.1 | 2.8 | 85.4 | 2.2 |
| −5 1 4 | 1.3844 | 67.61 | 2 | 613.3 | 3.4 | 95.7 | 2.8 |
| 0 10 0 | 1.3840 | 67.64 | 2 | 232.9 | 0.5 | 106.4 | 3.5 |
| −4 3 8 | 1.3691 | 68.47 | 2 | 549.3 | 2.7 | 87.1 | 2.3 |
| 5 5 4 | 1.3662 | 68.64 | 2 | 570.2 | 2.9 | 88.5 | 2.3 |
| 5 3 −4 | 1.3644 | 68.74 | 2 | 617.0 | 3.4 | 96.9 | 2.8 |
| 1 6 12 | 1.3642 | 68.76 | 2 | 237.4 | 0.5 | 93.1 | 2.6 |
| 1 0 −12 | 1.3631 | 68.82 | 2 | 241.1 | 0.5 | 98.1 | 2.9 |
| 4 6 8 | 1.3590 | 69.06 | 2 | 299.2 | 0.8 | 109.6 | 3.6 |
| 5 0 4 | 1.3575 | 69.14 | 2 | 310.3 | 0.8 | 118.6 | 4.2 |
| 4 2 −8 | 1.3562 | 69.22 | 2 | 317.5 | 0.9 | 118.1 | 4.1 |
| −5 2 4 | 1.3558 | 69.24 | 2 | 298.6 | 0.8 | 117.8 | 4.1 |
| 0 10 8 | 1.3503 | 69.56 | 2 | 749.1 | 4.8 | 179.3 | 9.5 |
| 0 6 −8 | 1.3502 | 69.57 | 2 | 838.5 | 6.1 | 200.0 | 11.8 |
| 3 −6 4 | 1.3498 | 69.59 | 2 | 896.0 | 6.9 | 211.8 | 13.2 |
| −3 8 4 | 1.3489 | 69.65 | 2 | 876.0 | 6.6 | 206.5 | 12.5 |
| 3 10 4 | 1.3455 | 69.85 | 2 | 836.4 | 6.0 | 198.3 | 11.5 |
| 3 8 −4 | 1.3445 | 69.91 | 2 | 904.3 | 7.0 | 213.8 | 13.4 |

### Limits

As a test, six supercells were drawn from the harmonic phonons' own distribution of displacements, with zero-point motion. This is the rms force that the harmonic constants miss in them, as a share of the whole, at the first of 100, 300 and 600 K where it passes 40%. The test's supercell is smaller than the phonons', and has harmonic constants of its own. A large share need not shift an element's mean frequency much.

| T (K) | All atoms of F2 | Sc | Sn | I |
| --- | --- | --- | --- | --- |
| 600 | 35% | 33% | 41% | 35% |

Texture, absorption, anomalous scattering and diffuse scattering are left out. Each ordering is periodic, so lines that come only from its order would be weaker, broader or absent in a disordered sample. With the force constants interpolated between the supercell's own wave vectors, F2 has imaginary modes down to 0.09i THz, which are left out of any sum that meets them. At q = (0, −1/9, 1/9) in the conventional cell's reciprocal axes, interpolation gives 0.09i THz, and a supercell that holds that wave vector gives 0.13 THz. So that mode is an artefact of the interpolation. For Sn in F2 41% of the rms force isn't harmonic at 600 K, so that element's motion is rough from there. No separate long-range electric term is added to the phonons, so the splitting of longitudinal from transverse optical modes is missing at Γ and rough near it.

## Local structure and the atoms' vibrations of polymorph F2

The phonons here are calculated in the learned interatomic potential that was used for the structure search.

Total scattering and X-ray absorption fine structure see distances between atoms, blurred by vibration. Neighbours tend to move together, so the blur is less than their separate motions would give. For two atoms joined by the unit vector d, the mean square relative displacement is σ² = d·U₁·d + d·U₂·d − 2⟨(d·u₁)(d·u₂)⟩, where U is an atom's own mean square displacement and the last term is summed over all the phonons with their phases.

Polymorph F2's values are those of ordering F2-1 (P-1, 44 atoms) alone. It stands for 100% of the weight at 300 K, which is its own and that of any other orderings that weren't calculated and are assigned to it. It is periodic, so disorder among the sites isn't included.

### Polymorph F2

The phonons are the learned potential's, from a supercell of 1056 atoms and a mesh of 12×6×6 wave vectors. Distances are those of its static structure, with no thermal expansion.

#### Near contacts

Each row is a set of contacts that symmetry makes equal, in the first shell of its two elements. Two elements are listed if their shortest distance is within 1.25 times the larger of their nearest-neighbour distances. A shell ends at the widest gap in their distances that begins within 1.35 times the shortest. σ² is in Å². The last column is the share of the two atoms' separate motion at 300 K that their moving together removes.

| Pair | Length (Å) | In the primitive cell | σ² at 20 K | σ² at 100 K | σ² at 200 K | σ² at 300 K | σ² at 450 K | σ² at 600 K | Correlation |
| --- | --- | --- | --- | --- | --- | --- | --- | --- | --- |
| Sc–I | 2.865 | 2 | 0.0027 | 0.0033 | 0.0050 | 0.0071 | 0.0103 | 0.0136 | 81% |
| Sc–I | 2.866 | 2 | 0.0027 | 0.0033 | 0.0051 | 0.0071 | 0.0104 | 0.0137 | 81% |
| Sc–I | 2.867 | 2 | 0.0027 | 0.0033 | 0.0051 | 0.0071 | 0.0103 | 0.0136 | 81% |
| Sc–I | 2.869 | 2 | 0.0027 | 0.0033 | 0.0051 | 0.0072 | 0.0105 | 0.0138 | 81% |
| Sc–I | 2.869 | 2 | 0.0028 | 0.0036 | 0.0056 | 0.0079 | 0.0115 | 0.0152 | 79% |
| Sc–I | 2.869 | 2 | 0.0027 | 0.0034 | 0.0052 | 0.0073 | 0.0106 | 0.0139 | 80% |
| Sc–I | 2.869 | 2 | 0.0027 | 0.0034 | 0.0052 | 0.0073 | 0.0106 | 0.0140 | 80% |
| Sc–I | 2.869 | 2 | 0.0027 | 0.0033 | 0.0051 | 0.0072 | 0.0105 | 0.0139 | 81% |
| Sc–I | 2.870 | 2 | 0.0028 | 0.0036 | 0.0056 | 0.0079 | 0.0115 | 0.0152 | 79% |
| Sc–I | 2.870 | 2 | 0.0027 | 0.0034 | 0.0052 | 0.0073 | 0.0106 | 0.0140 | 80% |
| Sc–I | 2.871 | 2 | 0.0027 | 0.0034 | 0.0052 | 0.0073 | 0.0106 | 0.0140 | 80% |
| Sc–I | 2.872 | 2 | 0.0027 | 0.0034 | 0.0052 | 0.0073 | 0.0107 | 0.0141 | 81% |
| Sc–I | 2.872 | 2 | 0.0027 | 0.0034 | 0.0053 | 0.0074 | 0.0108 | 0.0142 | 81% |
| Sc–I | 2.873 | 2 | 0.0027 | 0.0034 | 0.0052 | 0.0073 | 0.0106 | 0.0140 | 81% |
| Sc–I | 2.876 | 2 | 0.0028 | 0.0036 | 0.0057 | 0.0080 | 0.0117 | 0.0155 | 80% |
| Sc–I | 2.880 | 2 | 0.0029 | 0.0037 | 0.0058 | 0.0083 | 0.0121 | 0.0160 | 79% |
| Sc–I | 2.881 | 2 | 0.0029 | 0.0037 | 0.0058 | 0.0082 | 0.0120 | 0.0158 | 82% |
| Sc–I | 2.881 | 2 | 0.0028 | 0.0035 | 0.0054 | 0.0077 | 0.0112 | 0.0147 | 81% |
| Sc–I | 2.882 | 2 | 0.0028 | 0.0035 | 0.0054 | 0.0076 | 0.0111 | 0.0147 | 81% |
| Sc–I | 2.883 | 2 | 0.0029 | 0.0037 | 0.0059 | 0.0084 | 0.0122 | 0.0161 | 80% |
| Sc–I | 2.883 | 2 | 0.0029 | 0.0037 | 0.0058 | 0.0083 | 0.0121 | 0.0160 | 80% |
| Sc–I | 2.883 | 2 | 0.0029 | 0.0037 | 0.0059 | 0.0083 | 0.0121 | 0.0160 | 82% |
| Sc–I | 2.884 | 2 | 0.0028 | 0.0035 | 0.0054 | 0.0077 | 0.0112 | 0.0148 | 81% |
| Sc–I | 2.888 | 2 | 0.0028 | 0.0036 | 0.0056 | 0.0079 | 0.0115 | 0.0151 | 81% |
| Sn–I | 2.962 | 2 | 0.0023 | 0.0033 | 0.0057 | 0.0083 | 0.0123 | 0.0163 | 85% |
| Sn–I | 2.966 | 2 | 0.0023 | 0.0034 | 0.0058 | 0.0085 | 0.0125 | 0.0166 | 84% |
| Sn–I | 2.972 | 2 | 0.0023 | 0.0034 | 0.0059 | 0.0086 | 0.0128 | 0.0170 | 84% |
| Sn–I | 2.975 | 2 | 0.0023 | 0.0035 | 0.0060 | 0.0088 | 0.0130 | 0.0172 | 84% |
| Sn–I | 3.096 | 2 | 0.0028 | 0.0048 | 0.0086 | 0.0127 | 0.0189 | 0.0251 | 78% |
| Sn–I | 3.106 | 2 | 0.0028 | 0.0048 | 0.0086 | 0.0126 | 0.0187 | 0.0249 | 77% |
| Sn–I | 3.121 | 2 | 0.0028 | 0.0049 | 0.0089 | 0.0131 | 0.0195 | 0.0259 | 76% |
| Sn–I | 3.140 | 2 | 0.0029 | 0.0053 | 0.0096 | 0.0141 | 0.0209 | 0.0278 | 76% |
| Sn–I | 3.376 | 2 | 0.0037 | 0.0079 | 0.0148 | 0.0219 | 0.0327 | 0.0435 | 60% |
| Sn–I | 3.402 | 2 | 0.0039 | 0.0087 | 0.0165 | 0.0245 | 0.0366 | 0.0487 | 58% |
| Sn–I | 3.413 | 2 | 0.0039 | 0.0087 | 0.0164 | 0.0243 | 0.0363 | 0.0483 | 58% |
| Sn–I | 3.420 | 2 | 0.0040 | 0.0090 | 0.0169 | 0.0252 | 0.0375 | 0.0500 | 56% |

Where a shell is narrow, a measurement sees its thermal σ² and the static variance of its lengths added together. By kind, and split at any gap of over 0.2 Å, these are:

| Pair | Contacts in the primitive cell | Mean length (Å) | Static variance (Å²) | Thermal σ² at 20 K (Å²) | At 300 K | Range of lengths (Å) | Range of σ² at 300 K |
| --- | --- | --- | --- | --- | --- | --- | --- |
| Sc–I | 48 | 2.875 | 0.0000 | 0.0028 | 0.0076 | 2.865 to 2.888 | 0.0071 to 0.0084 |
| Sn–I from 2.96 Å | 16 | 3.042 | 0.0056 | 0.0026 | 0.0108 | 2.962 to 3.140 | 0.0083 to 0.0141 |
| Sn–I from 3.38 Å | 8 | 3.403 | 0.0003 | 0.0039 | 0.0240 | 3.376 to 3.420 | 0.0219 to 0.0252 |

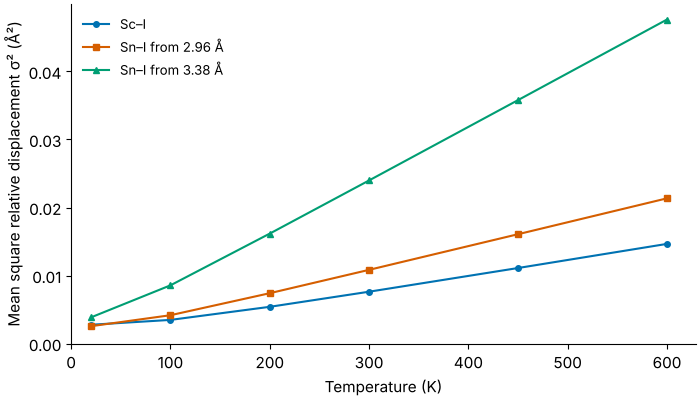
The mean σ² of each kind of near contact in F2. A stiff bond has a small value that rises slowly.

#### Pair distribution

Every pair within 13.5 Å adds a Gaussian of variance σ² at its distance. With ρᵢⱼ(r) the pairs of two elements per Å and per atom, each counted from both of its atoms, ρ the atoms per Å³ and w an element's weight, G(r) = Σ wᵢ·wⱼ·ρᵢⱼ(r)/(⟨w⟩²·r) − 4πr·ρ. Here ρ = 1/38.349. For X-rays w is taken as the atomic number, and for neutrons it is the natural element's scattering length in pymatgen's table. At 300 K, in 1/Å²:

| r (Å) | X-rays | neutrons |
| --- | --- | --- |
| 1.20 | −0.39 | −0.39 |
| 1.30 | −0.43 | −0.43 |
| 1.40 | −0.46 | −0.46 |
| 1.50 | −0.49 | −0.49 |
| 1.60 | −0.52 | −0.52 |
| 1.70 | −0.56 | −0.56 |
| 1.80 | −0.59 | −0.59 |
| 1.90 | −0.62 | −0.62 |
| 2.00 | −0.66 | −0.66 |
| 2.10 | −0.69 | −0.69 |
| 2.20 | −0.72 | −0.72 |
| 2.30 | −0.75 | −0.75 |
| 2.40 | −0.79 | −0.79 |
| 2.50 | −0.82 | −0.82 |
| 2.60 | −0.84 | −0.81 |
| 2.70 | −0.62 | −0.14 |
| 2.80 | 0.48 | 2.81 |
| 2.90 | 1.30 | 4.25 |
| 3.00 | 0.53 | 1.32 |
| 3.10 | −0.20 | −0.37 |
| 3.20 | −0.51 | −0.71 |
| 3.30 | −0.68 | −0.83 |
| 3.40 | −0.76 | −0.90 |
| 3.50 | −0.87 | −0.98 |
| 3.60 | −0.97 | −1.06 |
| 3.70 | −0.83 | −1.02 |
| 3.80 | −0.12 | −0.67 |
| 3.90 | 1.31 | 0.15 |
| 4.00 | 2.83 | 1.32 |
| 4.10 | 3.51 | 2.24 |
| 4.20 | 3.06 | 2.10 |
| 4.30 | 1.94 | 1.02 |
| 4.40 | 0.85 | 0.01 |
| 4.50 | 0.09 | −0.53 |
| 4.60 | −0.40 | −0.77 |
| 4.70 | −0.69 | −0.87 |
| 4.80 | −0.80 | −0.82 |
| 4.90 | −0.77 | −0.56 |
| 5.00 | −0.67 | −0.19 |
| 5.10 | −0.63 | 0.01 |
| 5.20 | −0.72 | −0.12 |
| 5.30 | −0.89 | −0.44 |
| 5.40 | −0.99 | −0.70 |
| 5.50 | −0.90 | −0.71 |
| 5.60 | −0.50 | −0.49 |
| 5.70 | 0.05 | −0.25 |
| 5.80 | 0.01 | −0.42 |
| 5.90 | −0.55 | −0.91 |
| 6.00 | −0.93 | −1.26 |
| 6.10 | −1.03 | −1.34 |
| 6.20 | −0.97 | −1.13 |
| 6.30 | −0.77 | −0.57 |
| 6.40 | −0.49 | 0.19 |
| 6.50 | −0.22 | 0.80 |
| 6.60 | −0.09 | 0.99 |
| 6.70 | −0.01 | 0.88 |
| 6.80 | 0.22 | 0.79 |
| 6.90 | 0.79 | 1.00 |
| 7.00 | 1.62 | 1.57 |
| 7.10 | 2.33 | 2.18 |
| 7.20 | 2.51 | 2.29 |
| 7.30 | 2.00 | 1.64 |
| 7.40 | 1.07 | 0.54 |
| 7.50 | 0.17 | −0.46 |
| 7.60 | −0.40 | −1.05 |
| 7.70 | −0.57 | −1.24 |
| 7.80 | −0.49 | −1.22 |
| 7.90 | −0.32 | −1.07 |
| 8.00 | −0.19 | −0.80 |

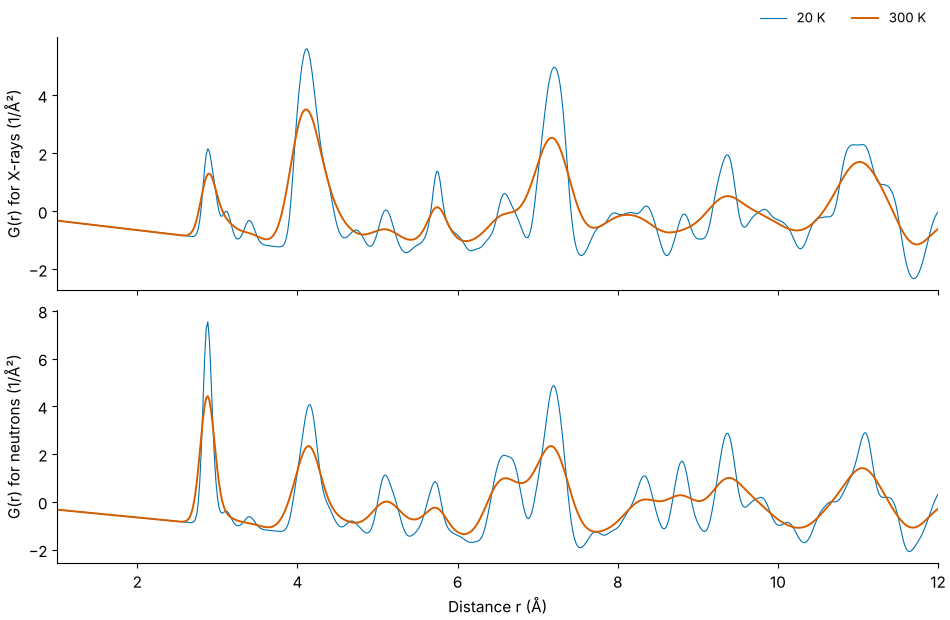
The reduced pair distribution function of F2 at 20 and 300 K, weighted for X-rays and for neutrons. The peaks' widths come from harmonic vibration alone, with no instrument's blur.

#### Kinetic energies and isotopes

An atom's kinetic energy K is half of its share of every mode's energy, and its mean force constant is its mass times its mean square angular frequency. K exceeds the classical 3kT/2 by an amount that, when hot, goes as the force constant over the mass, so among one element's sites the stiffest draws the heavy isotopes most. Modes too soft to count elsewhere are given their classical energy here. For a nominal isotope one unit heavier than the element's mean mass m, whether or not it has one, ln β = (K/kT − 3/2)/(m + 1), to first order in the mass. For the first site below at 300 K that is (41.814/25.852 − 1.5)/(44.96 + 1) = 2.56×10⁻³. Between two phases at equilibrium the difference of their 1000 ln β is the vibrational part of the fractionation, per thousand. In the heaviest elements the nucleus's size matters more.

| Element | Atoms | Nearest neighbour (Å) | K at 20 K (meV) | K at 300 K | K at 600 K | Force constant (N/m) | 1000 ln β at 300 K | At 600 K |
| --- | --- | --- | --- | --- | --- | --- | --- | --- |
| Sc | 2 | 2.865 | 18.123 | 41.814 | 79.095 | 110 | 2.56 | 0.65 |
| Sc | 2 | 2.867 | 18.152 | 41.823 | 79.100 | 111 | 2.56 | 0.65 |
| Sc | 2 | 2.866 | 18.199 | 41.861 | 79.120 | 112 | 2.60 | 0.66 |
| Sc | 2 | 2.869 | 18.174 | 41.853 | 79.116 | 112 | 2.59 | 0.66 |
| Sn | 2 | 2.962 | 8.311 | 39.487 | 77.912 | 67 | 0.23 | 0.06 |
| Sn | 2 | 2.972 | 8.282 | 39.482 | 77.910 | 67 | 0.23 | 0.06 |
| I | 2 | 2.870 | 7.485 | 39.326 | 77.831 | 55 | 0.17 | 0.04 |
| I | 2 | 2.876 | 7.331 | 39.305 | 77.821 | 53 | 0.16 | 0.04 |
| I | 2 | 2.880 | 7.203 | 39.284 | 77.810 | 51 | 0.15 | 0.04 |
| I | 2 | 2.869 | 7.226 | 39.291 | 77.814 | 52 | 0.16 | 0.04 |
| I | 2 | 2.872 | 7.585 | 39.380 | 77.859 | 61 | 0.18 | 0.05 |
| I | 2 | 2.869 | 7.684 | 39.391 | 77.864 | 62 | 0.19 | 0.05 |
| I | 2 | 2.866 | 7.631 | 39.387 | 77.862 | 62 | 0.18 | 0.05 |
| I | 2 | 2.871 | 7.564 | 39.372 | 77.855 | 60 | 0.18 | 0.05 |
| I | 2 | 2.865 | 7.788 | 39.409 | 77.874 | 64 | 0.19 | 0.05 |
| I | 2 | 2.869 | 7.702 | 39.397 | 77.867 | 63 | 0.19 | 0.05 |
| I | 2 | 2.881 | 7.314 | 39.331 | 77.834 | 56 | 0.17 | 0.04 |
| I | 2 | 2.883 | 7.252 | 39.318 | 77.827 | 55 | 0.16 | 0.04 |
| I | 2 | 2.883 | 7.280 | 39.325 | 77.831 | 55 | 0.17 | 0.04 |
| I | 2 | 2.883 | 7.238 | 39.317 | 77.827 | 55 | 0.16 | 0.04 |
| I | 2 | 2.869 | 7.760 | 39.406 | 77.872 | 64 | 0.19 | 0.05 |
| I | 2 | 2.867 | 7.707 | 39.400 | 77.869 | 63 | 0.19 | 0.05 |

### Limits

As a test, six supercells were drawn from the harmonic phonons' own distribution of displacements, with zero-point motion. This is the rms force that the harmonic constants miss in them, as a share of the whole, at the first of 100, 300 and 600 K where it passes 40%. The test's supercell is smaller than the phonons', and has harmonic constants of its own. A large share need not shift an element's mean frequency much.

| T (K) | All atoms of F2 | Sc | Sn | I |
| --- | --- | --- | --- | --- |
| 600 | 35% | 33% | 41% | 35% |

The motion is harmonic, so the peaks are symmetric. These values have no error bar of their own. With the force constants interpolated between the supercell's own wave vectors, F2 has imaginary modes down to 0.09i THz, which are left out of any sum that meets them. At q = (0, −1/9, 1/9) in the conventional cell's reciprocal axes, interpolation gives 0.09i THz, and a supercell that holds that wave vector gives 0.13 THz. So that mode is an artefact of the interpolation. For Sn in F2 41% of the rms force isn't harmonic at 600 K, so that element's motion is rough from there. No separate long-range electric term is added to the phonons, so the splitting of longitudinal from transverse optical modes is missing at Γ and rough near it.

## Optical properties of Sc2SnI8 in polymorph F2

Values are for ordering F2-1 (P-1) alone. It stands for 100% of this polymorph's weight at 300 K, which includes any orderings that have no DFT of their own.

#### Set-up

The cell has 44 atoms, and these vectors in Å, which fix the axes x, y and z and all fractional coordinates: a₁ = (7.3734, -0.0025, -0.0004); a₂ = (2.4272, 14.3543, 0.0001); a₃ = (0.0380, 5.1317, 16.3685). The ground state is that of r²SCAN+rVV10 in VASP, at 600 eV on a 3×2×1 mesh, with 368 valence electrons.

```
       N       E                     dE             d eps       ncg     rms          rms(c)
DAV:   1    -0.103675888242E+04   -0.10368E+04   -0.10663E+01  3135   0.139E+01    0.685E+00
DAV:   2    -0.103671484162E+04    0.44041E-01   -0.12689E+00  3480   0.680E+00    0.457E+00
DAV:   3    -0.103674652129E+04   -0.31680E-01   -0.21580E-01  3375   0.231E+00    0.136E+00
DAV:   4    -0.103675053523E+04   -0.40139E-02   -0.40828E-02  3585   0.964E-01    0.494E-01
DAV:   5    -0.103675077505E+04   -0.23983E-03   -0.50029E-03  3360   0.372E-01    0.234E-01
DAV:   6    -0.103675058181E+04    0.19325E-03   -0.13851E-03  3345   0.176E-01    0.978E-02
DAV:   7    -0.103675031668E+04    0.26512E-03   -0.35186E-04  2955   0.947E-02    0.460E-02
DAV:   8    -0.103675032056E+04   -0.38741E-05   -0.48229E-05  1650   0.394E-02
   1 F= -.10367503E+04 E0= -.10367503E+04  d E =-.759253E-40
```

Its density was then held while many empty bands were found on other meshes. ε₂ is the sum of the squared dipoles of all the vertical transitions at each energy, broadened by Gaussians of 0.1 eV, since tetrahedra need too much memory in so large a cell. This treats electrons and holes as independent, so it has no excitons, no local fields and no transitions that need a phonon. These are the optical run's main settings.

```
ENCUT = 600
NBANDS = 654
ISMEAR = 0
SIGMA = 0.1
METAGGA = R2SCAN
LUSE_VDW = True
BPARAM = 11.95
CPARAM = 0.0093
ICHARG = 11
LOPTICS = True
OMEGAMAX = 120
NEDOS = 12001
CSHIFT = 1e-06
```

#### Convergence

Both meshes are moved off Γ by half a step, along each axis that has more than one point. A point that lies right on a light band's edge gives that edge too much weight. Here the edge isn't at Γ, so the mesh whose least direct gap is nearer the true one may overshoot, and the other fall short.

On the 3×2×1 mesh VASP's real part begins with the static tensor:

```
  frequency dependent      REAL DIELECTRIC FUNCTION (independent particle, no local field effects) density-density
     E(ev)        X           Y           Z
    0.000000    6.033661    5.484999    5.957548
```

On the 4×3×2 mesh VASP's real part begins with the static tensor:

```
  frequency dependent      REAL DIELECTRIC FUNCTION (independent particle, no local field effects) density-density
     E(ev)        X           Y           Z
    0.000000    6.041040    5.495902    6.070770
```

| Mesh | Distinct points | Bands | Complete to (eV) | Least direct gap (eV) | ε₁(0) along x | Along y | Along z | Mean |
| --- | --- | --- | --- | --- | --- | --- | --- | --- |
| 3×2×1 | 3 | 660 | 22.11 | 2.038 | 6.033 | 5.484 | 5.956 | 5.824 |
| 4×3×2 | 12 | 660 | 22.11 | 1.974 | 6.040 | 5.495 | 6.069 | 5.868 |

A run is complete up to its top band's lowest level, measured from the valence top. VASP rounds the number of bands up to suit its processors, so two meshes can have unlike numbers. The finer mesh is the one used from here on. As a check, the static limit was also summed directly from the dipoles at the mesh's points, as ε = 1 + (8π e²/V) Σ w r²/ΔE, where r² is the squared dipole as a mean over x, y and z, with e² = 14.400 eV Å, V = 1732.53 Å³ and w each point's weight with its spins. That gives 5.868, against 5.869 from VASP. Up to 20 eV, where both runs are complete, this sum is 5.777 on the coarser mesh and 5.821 on the finer. The table shows how this sum and the oscillator strengths build up with the transitions' energy.

| Up to (eV) | ε₁(0) so far | Electrons' worth of strength |
| --- | --- | --- |
| 2 | 1.002 | 0.01 |
| 3 | 1.630 | 5.25 |
| 4 | 2.502 | 18.91 |
| 5 | 3.491 | 43.93 |
| 6 | 4.059 | 64.79 |
| 7 | 4.297 | 77.46 |
| 8 | 4.616 | 100.19 |
| 9 | 4.978 | 133.02 |
| 10 | 5.284 | 167.64 |
| 12 | 5.603 | 214.63 |
| 14 | 5.716 | 238.18 |
| 16 | 5.775 | 254.56 |
| 18 | 5.805 | 265.35 |
| 20 | 5.821 | 272.62 |
| 22 | 5.830 | 277.82 |
| 24 | 5.835 | 281.17 |
| 26 | 5.839 | 284.21 |
| 28 | 5.839 | 284.31 |
| 30 | 5.840 | 284.67 |
| all | 5.868 | 325.36 |

A complete set of bands would give about the cell's 368 electrons, so 43 are missing, all in transitions above 22.11 eV. One electron's strength at the energy ΔE adds (4π e² ħ²/mV)/ΔE² = 0.80 eV²/ΔE² to the static permittivity. So the permittivity here is too low, by at most 43 × 0.80/22.11² = 0.07, and by less as far as those transitions lie higher.

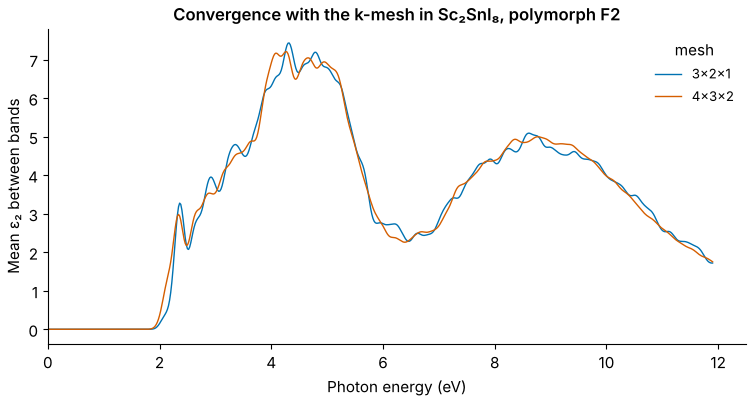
The mean ε₂ of transitions between bands on each k-mesh, as calculated, with no shift and no further smoothing.

#### The gap

The band edges were sought on the finer mesh and in a further run at the held density, at Γ and at the band edges' own points. These are VASP's levels in eV round the gap, where the edges and the least direct gap lie.

```
 k-point     2 :       0.0000    0.0000    0.5000
  band No.  band energies     occupation
    183       2.5291      2.00000
    184       2.5957      2.00000
    185       4.5152      0.00000
    186       4.5462      0.00000
 k-point     2 :       0.3750    0.1667    0.2500
  band No.  band energies     occupation
    183       2.2735      2.00000
    184       2.3575      2.00000
    185       4.4848      0.00000
    186       4.5096      0.00000
```

So r²SCAN+rVV10 has the valence top at (0, 0, 0.5) and the conduction bottom at (0.375, 0.167, 0.25), and its gap is 4.4848 − 2.5957 = 1.889 eV. The least direct gap is 1.919 eV, at (0, 0, 0.5).

A semilocal functional tends to make gaps too narrow, so the levels were calculated again in the hybrid HSE06. A gap needs fewer k-points than a spectrum does. It was run at 500 eV on a 3×2×1 mesh, with the band edges' own points added at no weight where the mesh lacks them. r²SCAN was run first with the same settings and no rVV10, to give the starting orbitals and a gap to compare with.

```
 k-point     5 :       0.0000    0.0000    0.5000
  band No.  band energies     occupation
    183       2.5324      2.00000
    184       2.5974      1.99732
    185       4.5300      0.00000
    186       4.5599      0.00000
 k-point     6 :       0.3333    0.5000    0.5000
  band No.  band energies     occupation
    183       2.3559      2.00000
    184       2.3916      2.00000
    185       4.5110      0.00000
    186       4.5341      0.00000
```

Its gap is 4.5110 − 2.5974 = 1.914 eV, and its least direct gap among these few points 1.933 eV. The hybrid then took these settings and cycles.

```
ENCUT = 500
NBANDS = 240
GGA = PE
LHFCALC = True
HFSCREEN = 0.20787
PRECFOCK = Fast
```

```
       N       E                     dE             d eps       ncg     rms          rms(c)
DAV:   1    -0.214585544240E+03   -0.21459E+03   -0.93602E+00  4800   0.137E+01    0.174E+00
DAV:   2    -0.214691816384E+03   -0.10627E+00   -0.16189E+00  5760   0.652E+00    0.155E+00
DAV:   3    -0.214662935368E+03    0.28881E-01   -0.21973E-01  5424   0.201E+00    0.110E+00
DAV:   4    -0.214665477967E+03   -0.25426E-02   -0.66853E-02  5472   0.115E+00    0.825E-01
DAV:   5    -0.214667267296E+03   -0.17893E-02   -0.10279E-02  4512   0.521E-01    0.633E-01
DAV:   6    -0.214666852330E+03    0.41497E-03   -0.26367E-03  2800   0.330E-01    0.478E-01
DAV:   7    -0.214666608513E+03    0.24382E-03   -0.10986E-03  2576   0.291E-01
   1 F= -.21466661E+03 E0= -.21466661E+03  d E =-.580176E-51
```

These are its levels at every point that was run.

```
 k-point     1 :       0.0000    0.0000    0.0000
  band No.  band energies     occupation
    183       2.1853      2.00000
    184       2.2201      2.00000
    185       4.9590      0.00000
    186       5.0035      0.00000
 k-point     2 :       0.3333    0.0000    0.0000
  band No.  band energies     occupation
    183       2.0732      2.00000
    184       2.1625      2.00000
    185       4.9292      0.00000
    186       4.9555      0.00000
 k-point     3 :       0.0000    0.5000    0.0000
  band No.  band energies     occupation
    183       2.2266      2.00000
    184       2.2360      2.00000
    185       4.9713      0.00000
    186       4.9736      0.00000
 k-point     4 :       0.3333    0.5000    0.0000
  band No.  band energies     occupation
    183       2.0991      2.00000
    184       2.1271      2.00000
    185       4.9357      0.00000
    186       4.9428      0.00000
 k-point     5 :       0.0000    0.0000    0.5000
  band No.  band energies     occupation
    183       2.2975      2.00000
    184       2.3566      2.00000
    185       4.9410      0.00000
    186       4.9678      0.00000
 k-point     6 :       0.3333    0.5000    0.5000
  band No.  band energies     occupation
    183       2.1113      2.00000
    184       2.1473      2.00000
    185       4.9258      0.00000
    186       4.9490      0.00000
```

The valence top lies at (0, 0, 0.5) and the conduction bottom at (0.333, 0.5, 0.5), so the gap is 4.9258 − 2.3566 = 2.569 eV. Among these points the least direct gap is 2.584 eV, at (0, 0, 0.5). At the same settings the hybrid thus changes the gap by +0.656 eV. Those settings, with no rVV10, a lower cutoff and fewer points, take the gap from r²SCAN+rVV10's 1.889 to 1.914 eV, which no error bar here covers. Against the gap of the spectrum's own bands, HSE06's lies 2.5692 − 1.8891 = 0.6801 eV higher. Moving all their empty levels up by that puts their least direct gap at 1.919 + 0.680 = 2.60 eV.

For an error bar both were run again on a 2×1×1 mesh. First r²SCAN, then HSE06:

```
 k-point     3 :       0.0000    0.0000    0.5000
  band No.  band energies     occupation
    183       2.5301      2.00000
    184       2.5964      2.00000
    185       4.5302      0.00000
    186       4.5597      0.00000
 k-point     2 :       0.5000    0.0000    0.0000
  band No.  band energies     occupation
    183       2.2352      2.00000
    184       2.2751      2.00000
    185       4.4911      0.00000
    186       4.5082      0.00000
```

```
 k-point     3 :       0.0000    0.0000    0.5000
  band No.  band energies     occupation
    183       2.2945      2.00000
    184       2.3555      2.00000
    185       4.9403      0.00000
    186       4.9665      0.00000
 k-point     2 :       0.5000    0.0000    0.0000
  band No.  band energies     occupation
    183       1.9794      2.00000
    184       2.0282      2.00000
    185       4.9001      0.00000
    186       4.9256      0.00000
```

Here the gaps are 4.4911 − 2.5964 = 1.895 eV and 4.9001 − 2.3555 = 2.545 eV, so the hybrid's change is +0.650 eV. HSE06's gaps on the two meshes differ by |2.5692 − 2.5446| = 0.0246 eV.

Heavy atoms' orbitals make up part of the band edges, so r²SCAN was also run with spinors and spin–orbit coupling, self-consistently on a 2×1×1 mesh with the band edges' own points added. Without the coupling it gave edges that are already printed above. These are the edges with it, where each level holds one electron.

```
 k-point     3 :       0.0000    0.0000    0.5000
  band No.  band energies     occupation
    365       2.6217      1.00000
    366       2.6219      1.00000
    367       2.7378      0.85634
    368       2.7379      0.85460
    369       4.5492      0.00000
    370       4.5521      0.00000
    371       4.5771      0.00000
    372       4.5798      0.00000
 k-point     2 :       0.5000    0.0000    0.0000
  band No.  band energies     occupation
    365       2.3454      1.00000
    366       2.3454      1.00000
    367       2.3756      1.00000
    368       2.3756      1.00000
    369       4.5053      0.00000
    370       4.5058      0.00000
    371       4.5226      0.00000
    372       4.5228      0.00000
```

Filled bands are counted from the number of electrons, so the lower half of each point's levels is filled. VASP prints other occupations for some, since it smears them, and points of no weight don't set its Fermi level.

The gap goes from 4.4911 − 2.5964 = 1.895 eV to 4.5053 − 2.7379 = 1.767 eV, a change of -0.127 eV. Added to HSE06's gap, that gives 2.44 eV. The spectrum below leaves the coupling out.

#### Which transitions are allowed

A transition's oscillator strength along an axis is f = ΔE |r|² / (ħ²/2m), with r the dipole between its two states, read from VASP's file WAVEDER. It is added up over degenerate levels, for one spin. ħ²/2m is 3.810 eV Å². Here and below, physical constants are CODATA's. V1 is the highest filled band and C1 the lowest empty one. Here a transition counts as allowed if f reaches 0.05 along some axis, as forbidden if it stays under 0.001, and as weak in between. These are the lowest at the points of the further run, among those from at most the 11 highest filled bands to at most the 7 lowest empty ones, with r²SCAN+rVV10's own energies.

At (-0.125, 0.167, 0.25):

| ΔE (eV) | From | To | r² along x, y, z (Å²) | f along x | f along y | f along z | Kind |
| --- | --- | --- | --- | --- | --- | --- | --- |
| 1.974 | V1 (I p 77% and Sn s 17%) | C1 (Sc d 89%) | 0.0237, 0.0125, 0.0663 | 0.0123 | 0.0065 | 0.0344 | weak |
| 2.013 | V1 (I p 77% and Sn s 17%) | C2 (Sc d 87%) | 0.0000, 0.0038, 0.0011 | 0.0000 | 0.0020 | 0.0006 | weak |
| 2.044 | V1 (I p 77% and Sn s 17%) | C3 (Sc d 90%) | 0.0005, 0.0000, 0.0328 | 0.0003 | 0.0000 | 0.0176 | weak |
| 2.052 | V2 (I p 74% and Sn s 19%) | C1 (Sc d 89%) | 0.0002, 0.0024, 0.0119 | 0.0001 | 0.0013 | 0.0064 | weak |
| 2.059 | V1 (I p 77% and Sn s 17%) | C4 (Sc d 90%) | 0.0141, 0.0014, 0.0201 | 0.0076 | 0.0008 | 0.0109 | weak |
| 2.091 | V2 (I p 74% and Sn s 19%) | C2 (Sc d 87%) | 0.0635, 0.0010, 0.1131 | 0.0349 | 0.0006 | 0.0621 | allowed |
| 2.099 | V1 (I p 77% and Sn s 17%) | C5 (Sc d 90%) | 0.0007, 0.0438, 0.6160 | 0.0004 | 0.0241 | 0.3394 | allowed |
| 2.120 | V1 (I p 77% and Sn s 17%) | C6 (Sc d 88%) | 0.0036, 0.0113, 0.0299 | 0.0020 | 0.0063 | 0.0166 | weak |
| 2.122 | V2 (I p 74% and Sn s 19%) | C3 (Sc d 90%) | 0.0056, 0.0022, 0.0432 | 0.0031 | 0.0012 | 0.0241 | weak |
| 2.138 | V2 (I p 74% and Sn s 19%) | C4 (Sc d 90%) | 0.0001, 0.0283, 0.1434 | 0.0000 | 0.0158 | 0.0804 | allowed |
| 2.177 | V2 (I p 74% and Sn s 19%) | C5 (Sc d 90%) | 0.0004, 0.0187, 0.0247 | 0.0002 | 0.0107 | 0.0141 | weak |
| 2.195 | V1 (I p 77% and Sn s 17%) | C7 (Sc d 89%) | 0.0527, 0.0039, 0.0000 | 0.0304 | 0.0022 | 0.0000 | weak |

At (0, 0, 0.5):

| ΔE (eV) | From | To | r² along x, y, z (Å²) | f along x | f along y | f along z | Kind |
| --- | --- | --- | --- | --- | --- | --- | --- |
| 1.920 | V1 (I p 78% and Sn s 16%) | C1 (Sc d 89%) | 0.0000, 0.0000, 0.0000 | 0.0000 | 0.0000 | 0.0000 | forbidden |
| 1.950 | V1 (I p 78% and Sn s 16%) | C2 (Sc d 88%) | 0.0000, 0.0000, 0.0000 | 0.0000 | 0.0000 | 0.0000 | forbidden |
| 1.971 | V1 (I p 78% and Sn s 16%) | C3 (Sc d 92%) | 0.0035, 0.0200, 0.4755 | 0.0018 | 0.0103 | 0.2460 | allowed |
| 1.982 | V1 (I p 78% and Sn s 16%) | C4 (Sc d 92%) | 0.0075, 0.0250, 0.3158 | 0.0039 | 0.0130 | 0.1643 | allowed |
| 1.986 | V2 (I p 75% and Sn s 19%) | C1 (Sc d 89%) | 0.0000, 0.0000, 0.0000 | 0.0000 | 0.0000 | 0.0000 | forbidden |
| 2.017 | V2 (I p 75% and Sn s 19%) | C2 (Sc d 88%) | 0.0000, 0.0000, 0.0000 | 0.0000 | 0.0000 | 0.0000 | forbidden |
| 2.038 | V2 (I p 75% and Sn s 19%) | C3 (Sc d 92%) | 0.0006, 0.0643, 0.1737 | 0.0003 | 0.0344 | 0.0929 | allowed |
| 2.049 | V2 (I p 75% and Sn s 19%) | C4 (Sc d 92%) | 0.0030, 0.0491, 0.4348 | 0.0016 | 0.0264 | 0.2338 | allowed |
| 2.059 | V1 (I p 78% and Sn s 16%) | C5 (Sc d 90%) | 0.0004, 0.1069, 0.4371 | 0.0002 | 0.0578 | 0.2362 | allowed |
| 2.125 | V1 (I p 78% and Sn s 16%) | C6 (Sc d 86%) | 0.0130, 0.0021, 0.0035 | 0.0073 | 0.0012 | 0.0020 | weak |
| 2.126 | V2 (I p 75% and Sn s 19%) | C5 (Sc d 90%) | 0.0003, 0.0021, 0.0007 | 0.0001 | 0.0012 | 0.0004 | weak |
| 2.183 | V1 (I p 78% and Sn s 16%) | C7 (Sc d 90%) | 0.1878, 0.0261, 0.0004 | 0.1076 | 0.0149 | 0.0002 | allowed |

At (0.333, 0.5, 0.5):

| ΔE (eV) | From | To | r² along x, y, z (Å²) | f along x | f along y | f along z | Kind |
| --- | --- | --- | --- | --- | --- | --- | --- |
| 2.110 | V1 (I p 74% and Sn s 19%) | C1 (Sc d 90%) | 0.0090, 0.0013, 0.0064 | 0.0050 | 0.0007 | 0.0036 | weak |
| 2.133 | V1 (I p 74% and Sn s 19%) | C2 (Sc d 89%) | 0.0095, 0.0027, 0.0075 | 0.0053 | 0.0015 | 0.0042 | weak |
| 2.146 | V2 (I p 74% and Sn s 19%) | C1 (Sc d 90%) | 0.0010, 0.0015, 0.0408 | 0.0006 | 0.0008 | 0.0230 | weak |
| 2.164 | V1 (I p 74% and Sn s 19%) | C3 (Sc d 88%) | 0.0002, 0.0078, 0.0059 | 0.0001 | 0.0044 | 0.0034 | weak |
| 2.170 | V2 (I p 74% and Sn s 19%) | C2 (Sc d 89%) | 0.0121, 0.0000, 0.0046 | 0.0069 | 0.0000 | 0.0026 | weak |
| 2.172 | V1 (I p 74% and Sn s 19%) | C4 (Sc d 87%) | 0.0007, 0.0026, 0.0003 | 0.0004 | 0.0015 | 0.0001 | weak |
| 2.201 | V2 (I p 74% and Sn s 19%) | C3 (Sc d 88%) | 0.0012, 0.0019, 0.0406 | 0.0007 | 0.0011 | 0.0234 | weak |
| 2.209 | V2 (I p 74% and Sn s 19%) | C4 (Sc d 87%) | 0.0081, 0.0004, 0.0127 | 0.0047 | 0.0002 | 0.0073 | weak |
| 2.234 | V3 (I p 75% and Sn s 18%) | C1 (Sc d 90%) | 0.0025, 0.0134, 0.2165 | 0.0014 | 0.0078 | 0.1270 | allowed |
| 2.253 | V1 (I p 74% and Sn s 19%) | C5 (Sc d 88%) | 0.0011, 0.0744, 0.4079 | 0.0006 | 0.0440 | 0.2412 | allowed |
| 2.257 | V1 (I p 74% and Sn s 19%) | C6 (Sc d 89%) | 0.0003, 0.0174, 0.2469 | 0.0002 | 0.0103 | 0.1462 | allowed |
| 2.257 | V3 (I p 75% and Sn s 18%) | C2 (Sc d 89%) | 0.0029, 0.0018, 0.0082 | 0.0017 | 0.0011 | 0.0049 | weak |

At Γ:

| ΔE (eV) | From | To | r² along x, y, z (Å²) | f along x | f along y | f along z | Kind |
| --- | --- | --- | --- | --- | --- | --- | --- |
| 2.087 | V1 (I p 71% and Sn s 20%) | C1 (Sc d 88%) | 0.0003, 0.0117, 0.0268 | 0.0002 | 0.0064 | 0.0147 | weak |
| 2.113 | V2 (I p 72% and Sn s 20%) | C1 (Sc d 88%) | 0.0004, 0.0029, 0.0039 | 0.0002 | 0.0016 | 0.0022 | weak |
| 2.128 | V1 (I p 71% and Sn s 20%) | C2 (Sc d 92%) | 0.0000, 0.0000, 0.0000 | 0.0000 | 0.0000 | 0.0000 | forbidden |
| 2.140 | V1 (I p 71% and Sn s 20%) | C3 (Sc d 85% and I p 11%) | 0.0002, 0.0024, 0.0580 | 0.0001 | 0.0014 | 0.0326 | weak |
| 2.152 | V1 (I p 71% and Sn s 20%) | C4 (Sc d 91%) | 0.0000, 0.0000, 0.0000 | 0.0000 | 0.0000 | 0.0000 | forbidden |
| 2.154 | V2 (I p 72% and Sn s 20%) | C2 (Sc d 92%) | 0.0000, 0.0000, 0.0000 | 0.0000 | 0.0000 | 0.0000 | forbidden |
| 2.167 | V2 (I p 72% and Sn s 20%) | C3 (Sc d 85% and I p 11%) | 0.0032, 0.0033, 0.0408 | 0.0018 | 0.0019 | 0.0232 | weak |
| 2.178 | V2 (I p 72% and Sn s 20%) | C4 (Sc d 91%) | 0.0000, 0.0000, 0.0000 | 0.0000 | 0.0000 | 0.0000 | forbidden |
| 2.215 | V1 (I p 71% and Sn s 20%) | C5 (Sc d 90%) | 0.0000, 0.0000, 0.0000 | 0.0000 | 0.0000 | 0.0000 | forbidden |
| 2.241 | V2 (I p 72% and Sn s 20%) | C5 (Sc d 90%) | 0.0000, 0.0000, 0.0000 | 0.0000 | 0.0000 | 0.0000 | forbidden |
| 2.244 | V1 (I p 71% and Sn s 20%) | C6 (Sc d 89%) | 0.0000, 0.0000, 0.0000 | 0.0000 | 0.0000 | 0.0000 | forbidden |
| 2.270 | V2 (I p 72% and Sn s 20%) | C6 (Sc d 89%) | 0.0000, 0.0000, 0.0000 | 0.0000 | 0.0000 | 0.0000 | forbidden |

The lowest transition, at (0, 0, 0.5), goes from I p 78% and Sn s 16% to Sc d 89%. It is forbidden. The lowest allowed one at the points listed lies 0.051 eV higher, at (0, 0, 0.5).

#### The spectrum

These are rows of VASP's imaginary part, every 0.1 eV and then every 0.5, on the 4×3×2 mesh, from just under the gap, before any shift.

```
  frequency dependent IMAGINARY DIELECTRIC FUNCTION (independent particle, no local field effects) density-density
     E(ev)      X         Y         Z
    1.700000    0.000015    0.000006    0.000032
    1.800000    0.001822    0.000713    0.004109
    1.900000    0.035455    0.015849    0.103998
    2.000000    0.151040    0.105026    0.831535
    2.100000    0.348702    0.304197    2.518069
    2.200000    1.252878    0.437920    3.523844
    2.300000    3.543689    0.623575    4.288233
    2.400000    4.010991    0.594012    3.365900
    2.500000    3.558501    0.603233    2.371690
    2.600000    4.991713    0.967104    2.423971
    2.700000    4.817827    1.224499    3.310630
    2.800000    3.980198    1.745060    4.419620
    2.900000    3.317606    2.397347    4.881679
    3.000000    3.207660    2.825584    4.539913
    3.100000    3.548192    4.057452    4.145935
    3.200000    3.683860    5.013911    3.904621
    3.300000    4.190528    5.021554    3.950940
    3.400000    4.472572    5.101199    4.105567
    3.500000    4.462916    5.223800    4.173762
    3.600000    4.808750    5.500505    4.209036
    3.700000    5.221713    5.004892    4.502294
    3.800000    6.597735    4.820051    4.862742
    3.900000    7.544376    5.965042    5.437136
    4.000000    7.976764    6.482031    6.217900
    4.100000    8.004135    6.353198    7.072687
    4.200000    7.768599    6.160573    7.464989
    4.300000    7.862179    6.010469    7.575541
    4.400000    6.746538    5.576740    7.352753
    4.500000    6.425705    5.808742    7.792416
    4.600000    6.680588    6.239057    8.046955
    4.700000    6.686494    6.590085    7.728495
    4.800000    6.741073    6.571550    7.044808
    4.900000    7.040868    6.837721    6.796127
    5.000000    7.118136    7.041275    6.539717
    5.100000    6.834148    6.881969    6.544314
    5.200000    6.660398    6.536195    6.541144
    5.300000    6.286026    5.892878    5.643800
    5.400000    5.746610    5.201989    4.827561
    5.500000    4.878655    4.687669    4.712208
    5.600000    3.952702    4.113074    4.505542
    5.700000    3.408885    3.625484    4.081935
    5.800000    2.854688    3.313303    3.538691
    5.900000    2.346615    3.213425    3.162185
    6.000000    2.136833    3.109458    2.799532
    6.100000    2.116273    2.792728    2.386177
    6.200000    2.277381    2.502096    2.363067
    6.300000    2.293336    2.330344    2.308202
    6.400000    2.205430    2.328537    2.252535
    6.500000    2.312370    2.415170    2.333586
    6.600000    2.514138    2.537219    2.362430
    6.700000    2.676115    2.553971    2.369929
    6.800000    2.595812    2.569895    2.400014
    6.900000    2.458609    2.704334    2.507393
    7.000000    2.499536    2.746795    2.802634
    7.100000    2.741831    2.973531    3.127437
    7.200000    3.203768    3.273176    3.193004
    7.300000    3.791996    3.738543    3.224665
    7.400000    3.852737    4.049214    3.365841
    7.500000    3.933519    3.955760    3.590477
    7.600000    4.075405    4.072291    3.713124
    7.700000    4.108167    4.396716    3.841172
    7.800000    4.174558    4.666871    4.110378
    7.900000    4.200235    4.761484    4.121839
    8.000000    4.206791    4.729134    4.235687
    8.100000    4.318882    4.703287    4.414875
    8.200000    4.532650    4.934435    4.588707
    8.300000    4.726478    5.128104    4.756001
    8.400000    4.846822    5.061245    4.851929
    8.500000    4.812929    4.984582    4.773043
    8.600000    4.764771    5.125942    4.715117
    8.700000    4.746437    5.228491    4.887706
    8.800000    4.763356    5.189366    5.015771
    8.900000    4.713540    5.223262    4.911183
    9.000000    4.689719    5.320769    4.581203
    9.100000    4.696742    5.297876    4.436534
    9.200000    4.660274    5.279688    4.507558
    9.300000    4.547271    5.187465    4.649340
    9.400000    4.514558    4.951757    4.843204
    9.500000    4.491497    4.754113    4.679513
    9.600000    4.425643    4.723490    4.414646
    9.700000    4.310037    4.567575    4.351633
    9.800000    4.123534    4.502281    4.312420
    9.900000    3.985320    4.253406    4.157285
   10.000000    3.834154    4.032110    4.041998
   10.100000    3.712845    4.008415    3.946993
   10.200000    3.592021    3.846805    3.816203
   10.300000    3.494670    3.571409    3.714188
   10.400000    3.458375    3.373068    3.610891
   10.500000    3.329524    3.240066    3.362431
   10.600000    3.191389    3.092710    3.131812
   10.700000    3.027273    2.951476    2.971572
   10.800000    2.897629    2.844311    2.888171
   10.900000    2.785890    2.749546    2.713170
   11.000000    2.593871    2.631574    2.619144
   11.100000    2.495265    2.486554    2.545862
   11.200000    2.427584    2.314547    2.385311
   11.300000    2.360021    2.213887    2.228497
   11.400000    2.263616    2.136821    2.123602
   11.500000    2.175621    2.056281    2.075742
   11.600000    2.029842    1.977672    2.024991
   11.700000    1.916521    1.868224    1.930834
   11.800000    1.851920    1.831133    1.840145
   11.900000    1.768754    1.733273    1.748795
   12.000000    1.660754    1.604867    1.686559
   12.500000    1.393505    1.325005    1.368382
   13.000000    1.097286    1.093381    1.073567
   13.500000    0.894275    0.892349    0.932063
   14.000000    0.799557    0.790031    0.785333
   14.500000    0.852145    0.806868    0.842193
   15.000000    0.652812    0.620288    0.633998
   15.500000    0.609771    0.584492    0.575443
   16.000000    0.530393    0.562315    0.561252
   16.500000    0.459546    0.442848    0.459042
   17.000000    0.377949    0.370357    0.387328
   17.500000    0.352066    0.332813    0.336809
   18.000000    0.318847    0.292459    0.291792
   18.500000    0.272219    0.259982    0.254047
   19.000000    0.237938    0.237653    0.232876
   19.500000    0.222976    0.214482    0.217762
   20.000000    0.192871    0.188193    0.193510
   20.500000    0.171620    0.172042    0.165915
   21.000000    0.155432    0.156748    0.147722
   21.500000    0.145889    0.147576    0.140537
   22.000000    0.125367    0.131760    0.125060
```

Every transition under 30 eV was moved up by the 0.680 eV that brings the gap to HSE06's, with its dipole kept, and ε₁ was found again. That takes the mean static permittivity from 5.87 to 5.27, with principal values from 4.93 to 5.48.

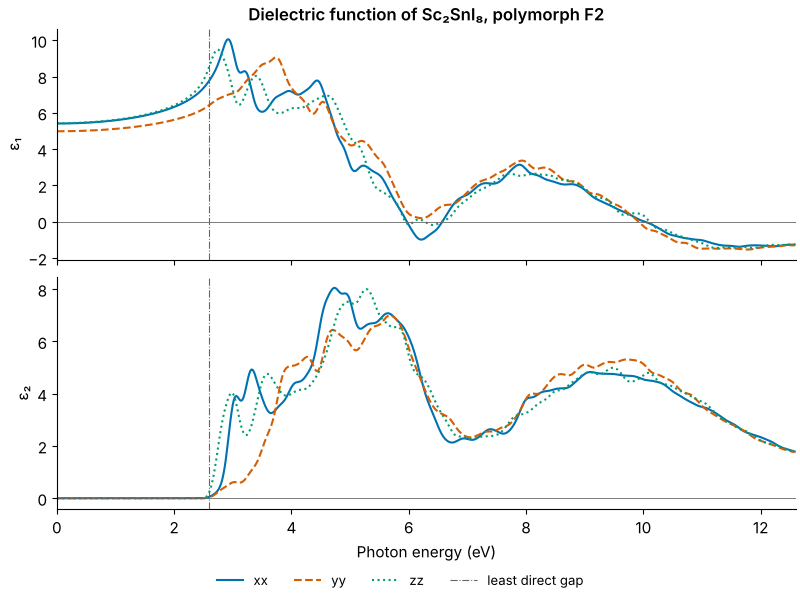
The real (top) and imaginary (bottom) diagonal parts of the dielectric tensor from independent transitions in r²SCAN+rVV10, moved up by 0.68 eV to HSE06's gap, smoothed by 0.05 eV.

The table gives the tensor that results, in the axes above, each value as a mean over 0.02 eV. The complex index is n + ik = √ε, the absorption coefficient is α = 4πk/λ, and the reflectance face on is |(√ε − 1)/(√ε + 1)|². In the table n, k and α are those of the mean of the tensor's diagonal, and R is the mean over its three principal polarisations.

| Energy (eV) | ε₁ xx | ε₁ yy | ε₁ zz | ε₁ xy | ε₁ xz | ε₁ yz | ε₂ xx | ε₂ yy | ε₂ zz | ε₂ xy | ε₂ xz | ε₂ yz | n | k | α (1/µm) | R (%) |
| --- | --- | --- | --- | --- | --- | --- | --- | --- | --- | --- | --- | --- | --- | --- | --- | --- |
| 0.0 | 5.41 | 4.98 | 5.43 | 0.01 | 0.01 | 0.16 | 0.00 | 0.00 | 0.00 | 0.00 | 0.00 | 0.00 | 2.296 | 0.000 | 0.00 | 15.5 |
| 0.5 | 5.45 | 5.01 | 5.47 | 0.01 | 0.01 | 0.16 | 0.00 | 0.00 | 0.00 | 0.00 | 0.00 | 0.00 | 2.305 | 0.000 | 0.00 | 15.6 |
| 1.0 | 5.59 | 5.11 | 5.61 | 0.01 | 0.01 | 0.18 | 0.00 | 0.00 | 0.00 | 0.00 | 0.00 | 0.00 | 2.332 | 0.000 | 0.00 | 16.0 |
| 1.5 | 5.85 | 5.30 | 5.89 | 0.01 | 0.01 | 0.21 | 0.00 | 0.00 | 0.00 | 0.00 | 0.00 | 0.00 | 2.383 | 0.000 | 0.00 | 16.7 |
| 1.6 | 5.92 | 5.35 | 5.97 | 0.01 | 0.01 | 0.22 | 0.00 | 0.00 | 0.00 | 0.00 | 0.00 | 0.00 | 2.397 | 0.000 | 0.00 | 16.9 |
| 1.7 | 6.00 | 5.41 | 6.06 | 0.01 | 0.01 | 0.23 | 0.00 | 0.00 | 0.00 | 0.00 | 0.00 | 0.00 | 2.413 | 0.000 | 0.00 | 17.1 |
| 1.8 | 6.10 | 5.47 | 6.16 | 0.01 | 0.01 | 0.25 | 0.00 | 0.00 | 0.00 | 0.00 | 0.00 | 0.00 | 2.430 | 0.000 | 0.00 | 17.4 |
| 1.9 | 6.20 | 5.54 | 6.27 | 0.01 | 0.01 | 0.26 | 0.00 | 0.00 | 0.00 | 0.00 | 0.00 | 0.00 | 2.450 | 0.000 | 0.00 | 17.6 |
| 2.0 | 6.32 | 5.61 | 6.41 | 0.01 | 0.02 | 0.28 | 0.00 | 0.00 | 0.00 | 0.00 | 0.00 | 0.00 | 2.473 | 0.000 | 0.00 | 18.0 |
| 2.1 | 6.46 | 5.70 | 6.57 | 0.01 | 0.02 | 0.31 | 0.00 | 0.00 | 0.00 | 0.00 | 0.00 | 0.00 | 2.498 | 0.000 | 0.00 | 18.3 |
| 2.2 | 6.62 | 5.80 | 6.76 | 0.01 | 0.02 | 0.34 | 0.00 | 0.00 | 0.00 | 0.00 | 0.00 | 0.00 | 2.528 | 0.000 | 0.00 | 18.7 |
| 2.3 | 6.81 | 5.91 | 7.00 | 0.02 | 0.02 | 0.38 | 0.00 | 0.00 | 0.00 | 0.00 | 0.00 | 0.00 | 2.564 | 0.000 | 0.00 | 19.2 |
| 2.4 | 7.05 | 6.04 | 7.30 | 0.02 | 0.02 | 0.45 | 0.00 | 0.00 | 0.00 | 0.00 | 0.00 | 0.00 | 2.607 | 0.000 | 0.00 | 19.8 |
| 2.5 | 7.35 | 6.20 | 7.76 | 0.02 | 0.02 | 0.55 | 0.00 | 0.00 | 0.00 | 0.00 | 0.00 | 0.00 | 2.665 | 0.000 | 0.00 | 20.6 |
| 2.6 | 7.77 | 6.42 | 8.53 | 0.03 | 0.03 | 0.74 | 0.05 | 0.02 | 0.16 | 0.00 | 0.00 | 0.05 | 2.752 | 0.014 | 0.38 | 21.7 |
| 2.7 | 8.29 | 6.68 | 9.52 | 0.04 | 0.01 | 1.00 | 0.18 | 0.14 | 1.11 | 0.01 | -0.01 | 0.34 | 2.859 | 0.083 | 2.28 | 23.0 |
| 2.8 | 9.12 | 6.84 | 9.39 | 0.05 | 0.06 | 0.88 | 0.44 | 0.34 | 2.81 | 0.01 | -0.05 | 0.86 | 2.914 | 0.205 | 5.82 | 24.1 |
| 2.9 | 10.24 | 6.98 | 8.55 | 0.06 | 0.17 | 0.59 | 1.67 | 0.47 | 3.69 | 0.04 | 0.03 | 1.08 | 2.949 | 0.329 | 9.66 | 25.0 |
| 3.0 | 9.61 | 7.07 | 7.21 | 0.04 | 0.04 | 0.12 | 3.91 | 0.64 | 4.26 | 0.09 | 0.22 | 1.31 | 2.868 | 0.512 | 15.57 | 25.0 |
| 3.1 | 7.98 | 7.19 | 6.21 | -0.02 | -0.17 | -0.36 | 3.80 | 0.58 | 3.11 | 0.08 | 0.06 | 0.96 | 2.709 | 0.461 | 14.47 | 23.0 |
| 3.2 | 8.50 | 7.66 | 6.88 | -0.02 | 0.03 | -0.28 | 3.79 | 0.66 | 2.32 | 0.04 | -0.11 | 0.59 | 2.800 | 0.403 | 13.07 | 23.6 |
| 3.3 | 7.61 | 7.97 | 7.77 | 0.00 | 0.08 | -0.08 | 5.15 | 1.04 | 2.56 | 0.06 | 0.13 | 0.59 | 2.837 | 0.514 | 17.18 | 24.8 |
| 3.4 | 6.19 | 8.30 | 8.13 | -0.05 | -0.13 | -0.13 | 4.57 | 1.28 | 3.54 | 0.09 | 0.06 | 0.77 | 2.802 | 0.559 | 19.25 | 24.8 |
| 3.5 | 6.01 | 8.71 | 7.66 | -0.08 | -0.02 | -0.32 | 3.83 | 1.88 | 4.56 | 0.01 | -0.11 | 0.91 | 2.799 | 0.612 | 21.70 | 24.9 |
| 3.6 | 6.24 | 8.74 | 6.65 | -0.03 | 0.10 | -0.73 | 3.25 | 2.49 | 4.83 | 0.03 | 0.06 | 0.91 | 2.760 | 0.639 | 23.30 | 24.6 |
| 3.7 | 6.79 | 9.05 | 6.06 | -0.12 | -0.07 | -1.18 | 3.27 | 3.02 | 4.46 | 0.01 | 0.08 | 0.51 | 2.778 | 0.645 | 24.20 | 24.7 |
| 3.8 | 6.96 | 9.00 | 5.94 | 0.00 | -0.06 | -1.11 | 3.58 | 4.32 | 4.09 | -0.12 | -0.04 | -0.24 | 2.795 | 0.715 | 27.54 | 24.9 |
| 3.9 | 7.17 | 7.97 | 6.09 | 0.06 | 0.00 | -0.51 | 3.76 | 5.04 | 3.89 | 0.04 | -0.07 | -0.44 | 2.767 | 0.764 | 30.19 | 25.0 |
| 4.0 | 7.22 | 7.34 | 6.27 | -0.02 | 0.08 | -0.38 | 4.31 | 5.04 | 3.99 | 0.05 | -0.08 | -0.31 | 2.756 | 0.807 | 32.72 | 25.2 |
| 4.1 | 6.94 | 7.00 | 6.26 | -0.10 | 0.16 | -0.20 | 4.45 | 5.11 | 4.13 | 0.07 | -0.01 | -0.43 | 2.727 | 0.837 | 34.79 | 25.2 |
| 4.2 | 7.13 | 6.75 | 6.27 | -0.13 | 0.18 | 0.05 | 4.50 | 5.29 | 4.16 | -0.07 | 0.12 | -0.30 | 2.728 | 0.853 | 36.30 | 25.4 |
| 4.3 | 7.33 | 6.13 | 6.51 | -0.04 | 0.08 | 0.06 | 4.86 | 5.50 | 4.24 | -0.10 | 0.22 | -0.15 | 2.730 | 0.891 | 38.85 | 25.8 |
| 4.4 | 7.80 | 5.84 | 6.69 | -0.03 | -0.02 | 0.03 | 5.37 | 4.83 | 4.57 | -0.10 | 0.28 | -0.11 | 2.753 | 0.894 | 39.87 | 26.0 |
| 4.5 | 7.69 | 6.68 | 6.88 | 0.04 | -0.30 | 0.09 | 6.88 | 4.98 | 4.96 | -0.17 | 0.26 | -0.23 | 2.838 | 0.988 | 45.05 | 27.7 |
| 4.6 | 6.58 | 6.46 | 6.97 | 0.19 | -0.39 | 0.40 | 7.63 | 6.19 | 5.57 | -0.10 | -0.11 | -0.16 | 2.825 | 1.144 | 53.34 | 29.1 |
| 4.7 | 5.68 | 5.47 | 6.85 | 0.25 | -0.13 | 0.47 | 8.10 | 6.50 | 6.42 | 0.09 | -0.40 | 0.22 | 2.759 | 1.270 | 60.48 | 29.9 |
| 4.8 | 4.51 | 4.83 | 6.14 | 0.03 | 0.38 | 0.22 | 7.91 | 6.31 | 7.20 | 0.27 | -0.27 | 0.40 | 2.643 | 1.350 | 65.70 | 30.0 |
| 4.9 | 4.14 | 4.54 | 5.38 | -0.18 | 0.34 | 0.08 | 7.84 | 6.14 | 7.46 | 0.13 | 0.30 | 0.31 | 2.572 | 1.389 | 69.00 | 29.9 |
| 5.0 | 2.98 | 4.14 | 4.60 | -0.16 | -0.12 | 0.17 | 7.70 | 5.91 | 7.55 | -0.07 | 0.33 | 0.26 | 2.447 | 1.441 | 73.04 | 29.9 |
| 5.1 | 2.72 | 4.31 | 4.32 | 0.04 | -0.15 | 0.32 | 6.57 | 5.57 | 7.36 | -0.13 | 0.08 | 0.51 | 2.378 | 1.367 | 70.66 | 28.5 |
| 5.2 | 3.15 | 4.50 | 3.97 | 0.05 | -0.14 | 0.03 | 6.46 | 5.89 | 7.88 | 0.05 | 0.09 | 0.86 | 2.413 | 1.397 | 73.62 | 29.0 |
| 5.3 | 3.00 | 4.30 | 2.94 | -0.07 | -0.20 | -0.42 | 6.68 | 6.32 | 8.06 | -0.04 | -0.01 | 0.81 | 2.369 | 1.482 | 79.61 | 30.1 |
| 5.4 | 2.74 | 3.78 | 2.01 | 0.09 | -0.06 | -0.63 | 6.68 | 6.61 | 7.62 | -0.12 | -0.15 | 0.51 | 2.277 | 1.530 | 83.76 | 30.6 |
| 5.5 | 2.62 | 3.44 | 1.72 | 0.20 | 0.05 | -0.64 | 6.80 | 6.59 | 6.94 | 0.10 | 0.04 | 0.29 | 2.219 | 1.527 | 85.15 | 30.4 |
| 5.6 | 2.15 | 3.07 | 1.55 | -0.08 | -0.15 | -0.59 | 7.09 | 6.93 | 6.76 | 0.24 | 0.05 | 0.13 | 2.185 | 1.585 | 89.98 | 31.2 |
| 5.7 | 1.47 | 2.30 | 1.32 | -0.18 | -0.13 | -0.57 | 7.06 | 7.01 | 6.52 | 0.00 | -0.07 | 0.09 | 2.094 | 1.639 | 94.70 | 31.8 |
| 5.8 | 0.94 | 1.59 | 1.07 | -0.09 | -0.09 | -0.67 | 6.80 | 6.85 | 6.59 | -0.09 | -0.13 | -0.05 | 2.006 | 1.681 | 98.83 | 32.5 |
| 5.9 | 0.40 | 0.85 | 0.22 | 0.03 | 0.01 | -0.54 | 6.61 | 6.43 | 6.42 | -0.12 | -0.15 | -0.39 | 1.870 | 1.734 | 103.68 | 33.6 |
| 6.0 | -0.19 | 0.40 | -0.27 | 0.11 | 0.09 | -0.14 | 6.18 | 5.73 | 5.42 | -0.02 | -0.12 | -0.38 | 1.697 | 1.703 | 103.55 | 33.3 |
| 6.1 | -0.73 | 0.26 | 0.08 | 0.07 | 0.11 | -0.05 | 5.60 | 5.10 | 4.78 | 0.08 | 0.02 | -0.19 | 1.586 | 1.626 | 100.54 | 32.0 |
| 6.2 | -1.05 | 0.18 | 0.14 | -0.01 | 0.06 | -0.03 | 4.68 | 4.58 | 4.69 | 0.10 | 0.03 | -0.09 | 1.486 | 1.565 | 98.36 | 31.3 |
| 6.3 | -0.87 | 0.22 | -0.05 | -0.08 | 0.02 | -0.04 | 3.83 | 4.00 | 4.45 | 0.08 | 0.10 | 0.01 | 1.389 | 1.471 | 93.95 | 29.7 |
| 6.4 | -0.62 | 0.45 | -0.22 | -0.13 | -0.10 | -0.12 | 3.32 | 3.55 | 3.97 | 0.02 | 0.05 | 0.07 | 1.320 | 1.368 | 88.76 | 27.5 |
| 6.5 | -0.37 | 0.75 | -0.12 | -0.11 | -0.05 | -0.19 | 2.73 | 3.29 | 3.45 | -0.09 | -0.03 | 0.05 | 1.273 | 1.239 | 81.61 | 24.6 |
| 6.6 | 0.15 | 0.92 | 0.06 | 0.01 | -0.05 | -0.24 | 2.29 | 3.20 | 3.11 | -0.13 | -0.01 | 0.03 | 1.278 | 1.121 | 75.02 | 21.1 |
| 6.7 | 0.67 | 0.93 | 0.21 | 0.08 | -0.06 | -0.27 | 2.12 | 3.07 | 2.69 | -0.02 | -0.06 | -0.08 | 1.283 | 1.023 | 69.47 | 18.3 |
| 6.8 | 1.13 | 1.00 | 0.67 | 0.00 | 0.03 | -0.18 | 2.15 | 2.72 | 2.36 | 0.03 | -0.10 | -0.13 | 1.326 | 0.908 | 62.55 | 15.0 |
| 6.9 | 1.36 | 1.29 | 1.01 | -0.03 | 0.05 | -0.12 | 2.30 | 2.46 | 2.37 | -0.01 | 0.02 | -0.12 | 1.395 | 0.851 | 59.55 | 13.7 |
| 7.0 | 1.47 | 1.63 | 1.21 | 0.00 | -0.01 | -0.09 | 2.27 | 2.33 | 2.29 | -0.09 | -0.05 | -0.08 | 1.440 | 0.797 | 56.56 | 12.6 |
| 7.1 | 1.74 | 1.95 | 1.52 | 0.12 | 0.09 | -0.09 | 2.21 | 2.34 | 2.26 | 0.00 | -0.01 | -0.04 | 1.516 | 0.748 | 53.83 | 12.1 |
| 7.2 | 2.02 | 2.20 | 1.73 | 0.01 | 0.01 | -0.14 | 2.34 | 2.43 | 2.35 | 0.11 | 0.07 | -0.03 | 1.593 | 0.745 | 54.38 | 12.5 |
| 7.3 | 2.15 | 2.32 | 1.85 | -0.07 | -0.05 | -0.12 | 2.56 | 2.56 | 2.37 | 0.03 | -0.02 | -0.08 | 1.639 | 0.761 | 56.30 | 13.1 |
| 7.4 | 2.08 | 2.41 | 2.04 | -0.03 | 0.06 | -0.10 | 2.67 | 2.54 | 2.37 | -0.03 | -0.04 | -0.05 | 1.661 | 0.761 | 57.08 | 13.3 |
| 7.5 | 2.11 | 2.66 | 2.26 | 0.02 | 0.05 | -0.10 | 2.57 | 2.60 | 2.41 | -0.01 | 0.08 | -0.06 | 1.701 | 0.742 | 56.43 | 13.3 |
| 7.6 | 2.33 | 2.77 | 2.54 | 0.01 | -0.02 | -0.08 | 2.44 | 2.73 | 2.56 | 0.06 | 0.06 | -0.02 | 1.756 | 0.735 | 56.58 | 13.7 |
| 7.7 | 2.70 | 2.98 | 2.68 | -0.10 | -0.02 | -0.11 | 2.53 | 2.77 | 2.87 | 0.05 | 0.09 | 0.00 | 1.829 | 0.746 | 58.20 | 14.5 |
| 7.8 | 3.01 | 3.21 | 2.60 | -0.10 | -0.16 | -0.14 | 2.82 | 3.02 | 3.16 | -0.10 | 0.06 | 0.05 | 1.890 | 0.793 | 62.71 | 15.9 |
| 7.9 | 3.21 | 3.38 | 2.50 | 0.04 | -0.12 | -0.25 | 3.34 | 3.34 | 3.19 | -0.11 | -0.10 | 0.01 | 1.937 | 0.849 | 68.01 | 17.2 |
| 8.0 | 2.87 | 3.33 | 2.57 | 0.06 | -0.04 | -0.24 | 3.85 | 3.84 | 3.25 | -0.04 | -0.09 | -0.09 | 1.950 | 0.935 | 75.83 | 18.6 |
| 8.1 | 2.61 | 2.96 | 2.66 | 0.07 | -0.03 | -0.21 | 3.83 | 4.04 | 3.40 | -0.02 | -0.12 | -0.08 | 1.923 | 0.977 | 80.20 | 19.0 |
| 8.2 | 2.57 | 2.89 | 2.63 | 0.10 | 0.12 | -0.27 | 3.97 | 3.96 | 3.62 | 0.05 | -0.11 | -0.11 | 1.924 | 1.001 | 83.16 | 19.4 |
| 8.3 | 2.38 | 3.01 | 2.56 | -0.01 | 0.10 | -0.30 | 4.10 | 4.14 | 3.73 | 0.16 | 0.08 | -0.26 | 1.929 | 1.034 | 87.02 | 20.0 |
| 8.4 | 2.27 | 2.91 | 2.59 | -0.12 | -0.02 | -0.12 | 4.10 | 4.46 | 3.91 | 0.03 | 0.08 | -0.36 | 1.934 | 1.074 | 91.41 | 20.7 |
| 8.5 | 2.17 | 2.67 | 2.41 | -0.06 | -0.07 | -0.01 | 4.19 | 4.70 | 4.14 | -0.02 | 0.07 | -0.28 | 1.922 | 1.130 | 97.32 | 21.6 |
| 8.6 | 2.06 | 2.38 | 2.30 | -0.06 | -0.14 | 0.00 | 4.21 | 4.77 | 4.11 | -0.02 | -0.01 | -0.21 | 1.891 | 1.153 | 100.52 | 21.9 |
| 8.7 | 2.04 | 2.21 | 2.31 | -0.07 | -0.11 | 0.01 | 4.20 | 4.69 | 4.28 | -0.05 | -0.12 | -0.22 | 1.883 | 1.166 | 102.80 | 22.1 |
| 8.8 | 2.08 | 2.25 | 2.20 | -0.03 | -0.02 | 0.08 | 4.36 | 4.74 | 4.45 | -0.10 | -0.18 | -0.18 | 1.897 | 1.191 | 106.27 | 22.6 |
| 8.9 | 1.97 | 2.13 | 2.04 | 0.02 | 0.10 | 0.06 | 4.57 | 4.99 | 4.62 | -0.09 | -0.17 | -0.06 | 1.897 | 1.246 | 112.41 | 23.7 |
| 9.0 | 1.77 | 1.81 | 1.84 | 0.03 | 0.17 | -0.02 | 4.77 | 5.15 | 4.78 | -0.08 | -0.05 | -0.06 | 1.875 | 1.307 | 119.22 | 24.8 |
| 9.1 | 1.46 | 1.53 | 1.54 | 0.07 | 0.13 | -0.07 | 4.85 | 5.01 | 4.84 | -0.08 | 0.02 | -0.06 | 1.822 | 1.345 | 124.07 | 25.4 |
| 9.2 | 1.24 | 1.55 | 1.34 | 0.12 | 0.11 | -0.13 | 4.78 | 5.00 | 4.75 | -0.06 | 0.10 | -0.14 | 1.791 | 1.353 | 126.18 | 25.6 |
| 9.3 | 1.10 | 1.41 | 1.31 | 0.15 | -0.02 | -0.07 | 4.77 | 5.14 | 4.74 | 0.05 | 0.12 | -0.24 | 1.778 | 1.373 | 129.46 | 25.9 |
| 9.4 | 0.95 | 1.18 | 1.17 | 0.05 | -0.06 | 0.03 | 4.76 | 5.23 | 4.94 | 0.11 | 0.01 | -0.26 | 1.760 | 1.414 | 134.71 | 26.8 |
| 9.5 | 0.78 | 0.96 | 0.81 | 0.00 | 0.00 | 0.11 | 4.76 | 5.18 | 5.01 | 0.07 | 0.00 | -0.18 | 1.719 | 1.450 | 139.64 | 27.6 |
| 9.6 | 0.63 | 0.86 | 0.44 | 0.00 | -0.01 | 0.05 | 4.71 | 5.25 | 4.86 | 0.03 | 0.00 | -0.15 | 1.677 | 1.473 | 143.32 | 28.2 |
| 9.7 | 0.51 | 0.58 | 0.33 | 0.02 | -0.01 | 0.15 | 4.69 | 5.32 | 4.51 | 0.03 | 0.00 | -0.21 | 1.634 | 1.482 | 145.70 | 28.4 |
| 9.8 | 0.34 | 0.33 | 0.47 | 0.00 | -0.02 | 0.19 | 4.69 | 5.29 | 4.44 | 0.07 | -0.03 | -0.06 | 1.613 | 1.490 | 148.02 | 28.6 |
| 9.9 | 0.15 | 0.06 | 0.46 | -0.05 | 0.02 | 0.11 | 4.64 | 5.27 | 4.53 | 0.01 | -0.04 | 0.00 | 1.588 | 1.515 | 152.05 | 29.3 |
| 10.0 | 0.02 | -0.26 | 0.38 | 0.05 | 0.04 | 0.06 | 4.53 | 5.16 | 4.70 | 0.00 | -0.01 | 0.01 | 1.557 | 1.541 | 156.20 | 30.1 |
| 10.1 | -0.08 | -0.48 | 0.01 | -0.01 | 0.04 | 0.00 | 4.51 | 4.88 | 4.85 | 0.11 | -0.04 | 0.00 | 1.511 | 1.571 | 160.78 | 31.1 |
| 10.2 | -0.25 | -0.49 | -0.35 | -0.08 | 0.10 | -0.05 | 4.47 | 4.75 | 4.61 | 0.01 | 0.02 | -0.04 | 1.460 | 1.579 | 163.26 | 31.7 |
| 10.3 | -0.43 | -0.68 | -0.40 | -0.02 | 0.03 | -0.06 | 4.42 | 4.69 | 4.38 | -0.01 | 0.08 | -0.13 | 1.418 | 1.585 | 165.52 | 32.1 |
| 10.4 | -0.65 | -0.80 | -0.46 | -0.02 | 0.00 | 0.01 | 4.28 | 4.57 | 4.35 | 0.01 | 0.05 | -0.21 | 1.380 | 1.595 | 168.10 | 32.7 |
| 10.5 | -0.75 | -1.02 | -0.65 | -0.01 | -0.01 | 0.14 | 4.08 | 4.46 | 4.28 | 0.01 | 0.04 | -0.22 | 1.331 | 1.606 | 170.87 | 33.5 |
| 10.6 | -0.82 | -1.17 | -0.77 | -0.03 | -0.02 | 0.24 | 3.96 | 4.20 | 4.13 | 0.02 | 0.04 | -0.10 | 1.280 | 1.600 | 171.93 | 34.0 |
| 10.7 | -0.91 | -1.15 | -0.86 | -0.03 | -0.06 | 0.17 | 3.81 | 4.02 | 4.03 | 0.00 | 0.02 | 0.01 | 1.244 | 1.588 | 172.24 | 34.2 |
| 10.8 | -0.95 | -1.26 | -0.99 | -0.03 | -0.03 | 0.11 | 3.69 | 3.99 | 3.92 | 0.01 | -0.03 | 0.01 | 1.214 | 1.593 | 174.42 | 34.7 |
| 10.9 | -1.00 | -1.46 | -1.08 | -0.04 | -0.01 | 0.10 | 3.56 | 3.79 | 3.78 | 0.00 | -0.02 | -0.02 | 1.165 | 1.593 | 175.96 | 35.5 |
| 11.0 | -1.01 | -1.50 | -1.17 | -0.04 | -0.01 | 0.15 | 3.50 | 3.52 | 3.70 | 0.02 | -0.01 | 0.02 | 1.129 | 1.581 | 176.30 | 35.8 |
| 11.1 | -1.12 | -1.47 | -1.35 | -0.10 | -0.03 | 0.08 | 3.43 | 3.34 | 3.57 | -0.03 | -0.03 | 0.08 | 1.091 | 1.582 | 178.00 | 36.6 |
| 11.2 | -1.21 | -1.48 | -1.45 | -0.03 | 0.02 | 0.02 | 3.30 | 3.21 | 3.31 | -0.10 | -0.06 | 0.04 | 1.043 | 1.571 | 178.33 | 37.2 |
| 11.3 | -1.29 | -1.50 | -1.45 | 0.02 | 0.06 | 0.02 | 3.17 | 3.06 | 3.10 | -0.08 | -0.01 | -0.02 | 1.001 | 1.554 | 177.96 | 37.6 |
| 11.4 | -1.32 | -1.48 | -1.39 | 0.06 | 0.05 | 0.11 | 2.99 | 2.93 | 2.95 | -0.03 | 0.02 | -0.01 | 0.967 | 1.528 | 176.56 | 37.7 |
| 11.5 | -1.33 | -1.47 | -1.43 | 0.01 | 0.02 | 0.06 | 2.89 | 2.83 | 2.86 | 0.02 | 0.07 | 0.06 | 0.943 | 1.516 | 176.69 | 37.9 |
| 11.6 | -1.39 | -1.49 | -1.42 | -0.01 | -0.05 | 0.04 | 2.75 | 2.73 | 2.68 | -0.04 | 0.03 | 0.03 | 0.905 | 1.502 | 176.60 | 38.5 |
| 11.7 | -1.36 | -1.53 | -1.37 | 0.04 | -0.02 | 0.03 | 2.57 | 2.61 | 2.61 | -0.02 | -0.03 | 0.04 | 0.877 | 1.480 | 175.46 | 38.6 |
| 11.8 | -1.31 | -1.54 | -1.43 | 0.02 | 0.03 | 0.02 | 2.48 | 2.45 | 2.52 | 0.02 | -0.03 | 0.03 | 0.848 | 1.465 | 175.20 | 39.0 |
| 11.9 | -1.30 | -1.50 | -1.45 | -0.03 | 0.04 | 0.02 | 2.41 | 2.28 | 2.35 | 0.00 | 0.03 | 0.02 | 0.815 | 1.442 | 173.87 | 39.4 |
| 12.0 | -1.31 | -1.42 | -1.40 | -0.01 | -0.02 | 0.03 | 2.34 | 2.20 | 2.20 | -0.06 | 0.03 | 0.01 | 0.793 | 1.416 | 172.28 | 39.3 |
| 12.1 | -1.33 | -1.40 | -1.31 | 0.05 | -0.01 | 0.02 | 2.24 | 2.12 | 2.10 | -0.04 | -0.01 | 0.02 | 0.772 | 1.394 | 171.02 | 39.3 |
| 12.2 | -1.35 | -1.37 | -1.27 | 0.03 | 0.01 | 0.02 | 2.15 | 2.04 | 2.07 | 0.00 | 0.01 | -0.01 | 0.757 | 1.380 | 170.59 | 39.3 |
| 12.3 | -1.35 | -1.37 | -1.29 | 0.03 | -0.01 | 0.06 | 2.00 | 1.95 | 2.01 | -0.01 | 0.02 | 0.01 | 0.728 | 1.366 | 170.28 | 40.0 |
| 12.4 | -1.28 | -1.31 | -1.28 | 0.05 | 0.00 | 0.04 | 1.91 | 1.86 | 1.91 | 0.01 | 0.00 | 0.05 | 0.706 | 1.338 | 168.15 | 39.9 |
| 12.5 | -1.27 | -1.30 | -1.26 | 0.02 | -0.01 | 0.01 | 1.84 | 1.82 | 1.82 | 0.05 | 0.02 | 0.04 | 0.690 | 1.324 | 167.71 | 40.1 |
| 13.0 | -1.08 | -1.16 | -1.09 | 0.01 | 0.00 | 0.02 | 1.46 | 1.46 | 1.48 | 0.02 | 0.02 | 0.01 | 0.603 | 1.215 | 160.04 | 40.4 |
| 13.5 | -0.95 | -0.93 | -0.96 | 0.00 | 0.00 | 0.00 | 1.15 | 1.15 | 1.21 | -0.03 | 0.00 | 0.01 | 0.528 | 1.107 | 151.42 | 40.7 |
| 14.0 | -0.79 | -0.80 | -0.80 | 0.00 | 0.01 | -0.03 | 0.99 | 0.97 | 1.02 | 0.00 | 0.02 | 0.01 | 0.490 | 1.017 | 144.25 | 39.7 |
| 14.5 | -0.57 | -0.60 | -0.60 | 0.00 | -0.01 | -0.01 | 0.81 | 0.82 | 0.82 | 0.00 | 0.00 | 0.00 | 0.456 | 0.894 | 131.41 | 37.5 |
| 15.0 | -0.38 | -0.45 | -0.41 | 0.00 | 0.00 | 0.04 | 0.80 | 0.81 | 0.79 | 0.01 | -0.01 | 0.00 | 0.494 | 0.810 | 123.08 | 31.5 |
| 15.5 | -0.46 | -0.46 | -0.48 | 0.00 | -0.01 | 0.00 | 0.72 | 0.71 | 0.73 | 0.00 | 0.00 | 0.01 | 0.442 | 0.815 | 128.02 | 35.6 |
| 16.0 | -0.29 | -0.30 | -0.31 | 0.00 | 0.00 | 0.00 | 0.59 | 0.60 | 0.58 | 0.00 | -0.01 | 0.00 | 0.426 | 0.693 | 112.45 | 32.2 |
| 16.5 | -0.24 | -0.23 | -0.23 | -0.01 | 0.00 | 0.01 | 0.58 | 0.58 | 0.59 | 0.00 | 0.00 | -0.01 | 0.445 | 0.657 | 109.88 | 29.4 |
| 17.0 | -0.20 | -0.21 | -0.19 | 0.00 | 0.00 | 0.00 | 0.50 | 0.47 | 0.48 | -0.01 | 0.00 | 0.00 | 0.401 | 0.601 | 103.48 | 31.0 |
| 17.5 | -0.12 | -0.13 | -0.13 | 0.00 | 0.00 | -0.01 | 0.40 | 0.39 | 0.42 | 0.00 | -0.01 | 0.01 | 0.385 | 0.525 | 93.08 | 29.8 |
| 18.0 | -0.03 | -0.04 | -0.07 | 0.00 | 0.00 | -0.01 | 0.38 | 0.34 | 0.36 | 0.00 | 0.01 | 0.00 | 0.399 | 0.452 | 82.46 | 26.2 |
| 18.5 | 0.02 | 0.02 | 0.01 | 0.00 | 0.00 | -0.01 | 0.33 | 0.31 | 0.31 | 0.00 | 0.00 | 0.00 | 0.409 | 0.389 | 72.87 | 23.5 |
| 19.0 | 0.07 | 0.07 | 0.08 | 0.00 | 0.00 | 0.00 | 0.29 | 0.28 | 0.27 | 0.00 | 0.00 | -0.01 | 0.427 | 0.332 | 63.85 | 20.4 |
| 19.5 | 0.12 | 0.13 | 0.13 | 0.00 | 0.00 | 0.00 | 0.25 | 0.24 | 0.24 | 0.00 | 0.00 | 0.00 | 0.452 | 0.271 | 53.55 | 17.1 |
| 20.0 | 0.18 | 0.19 | 0.18 | 0.00 | 0.00 | 0.00 | 0.22 | 0.22 | 0.23 | 0.00 | 0.00 | 0.00 | 0.485 | 0.228 | 46.23 | 14.1 |
| 20.5 | 0.21 | 0.23 | 0.22 | 0.00 | 0.00 | -0.01 | 0.20 | 0.19 | 0.20 | 0.00 | 0.00 | 0.00 | 0.507 | 0.197 | 40.86 | 12.2 |
| 21.0 | 0.26 | 0.27 | 0.26 | 0.00 | 0.00 | 0.00 | 0.17 | 0.18 | 0.17 | 0.00 | 0.00 | 0.00 | 0.536 | 0.161 | 34.35 | 10.1 |
| 21.5 | 0.30 | 0.31 | 0.31 | 0.00 | 0.00 | 0.00 | 0.16 | 0.17 | 0.15 | 0.00 | 0.00 | -0.01 | 0.568 | 0.139 | 30.35 | 8.3 |
| 22.0 | 0.34 | 0.34 | 0.34 | 0.00 | 0.00 | 0.00 | 0.15 | 0.15 | 0.14 | 0.00 | 0.00 | 0.00 | 0.596 | 0.122 | 27.28 | 7.0 |
| 22.5 | 0.36 | 0.37 | 0.37 | 0.00 | 0.00 | 0.00 | 0.13 | 0.14 | 0.13 | 0.00 | 0.00 | 0.00 | 0.612 | 0.107 | 24.38 | 6.2 |

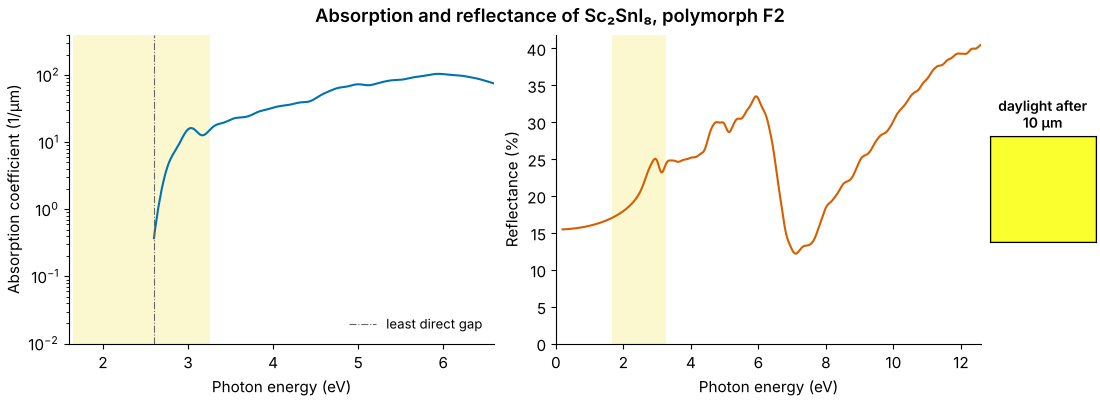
The absorption coefficient of the mean permittivity (left), and the reflectance face on as a mean over polarisations, smoothed by 0.05 eV (middle), moved up by 0.68 eV to HSE06's gap. Yellow marks the visible range. The square is the colour of daylight after 10 µm of the crystal, with no loss to reflection.

Daylight that has passed 10 µm of the crystal has the CIELAB coordinates L* 99, a* -27, b* 90, which is yellow. With no shift it has L* 13, a* 52, b* 23, which is dark red. Daylight and the eye are the CIE's standards, D65 and the observer of 1931.

These are the most prominent peaks of the mean ε₂ between bands below 13 eV, after smoothing by 0.1 eV. The shares are those of the transitions within 0.25 eV of each, by the shells on which they start and end.

| Energy (eV) | ε₂ | Largest shares |
| --- | --- | --- |
| 4.86 | 7.09 | I p → Sc d 51%, I p → Sn p 17% and I p → I p 15% |
| 9.48 | 4.96 | I p → I d 35%, I p → I p 19% and I p → Sc d 11% |

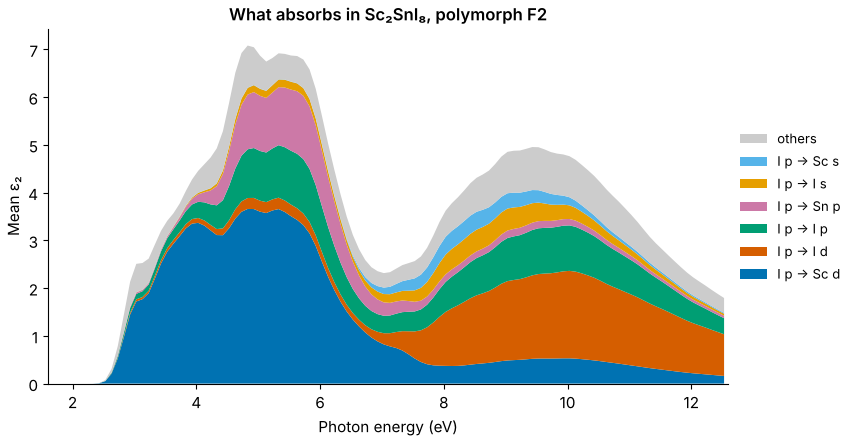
The mean ε₂, moved up by 0.68 eV to HSE06's gap, smoothed by 0.1 eV and split by the shells on which its transitions start and end. The shares are those at the coarser mesh's points, by the states' weights in the atoms' spheres.

#### Energy loss and films

A fast electron loses energy in proportion to −Im(1/ε), which peaks at a plasmon, where ε₁ passes through zero. A peak at which ε₁ stays far from zero comes from transitions between bands, and the main plasmon can lie above the range shown. Local fields, which are left out, move such peaks, and transitions above 30 eV count here only by their static part.

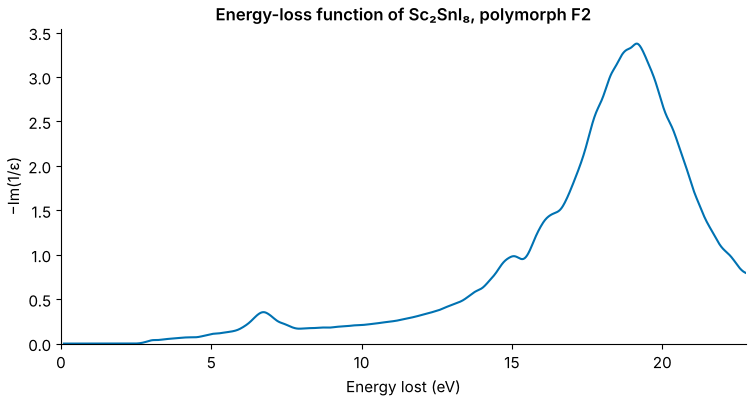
The loss function of the mean permittivity, as fast electrons would see it at small angles, moved up by 0.68 eV to HSE06's gap, smoothed by 0.1 eV.

| Peak (eV) | −Im(1/ε) | ε₁ there | ε₂ there |
| --- | --- | --- | --- |
| 19.16 | 3.38 | 0.09 | 0.26 |

A free-standing film of thickness d passes the share |(1 − r²) e^(iδ) / (1 − r² e^(2iδ))|² of the light, with r = (√ε − 1)/(√ε + 1) and δ = 2π √ε d/λ. The table gives it in %, for the mean permittivity.

| Wavelength (nm) | 50 nm | 200 nm | 1000 nm |
| --- | --- | --- | --- |
| 193 | 1.4 | 0.0 | 0.0 |
| 248 | 1.7 | 0.0 | 0.0 |
| 355 | 22.3 | 0.8 | 0.0 |
| 405 | 26.4 | 2.5 | 0.0 |
| 486 | 43.1 | 63.2 | 81.6 |
| 589 | 49.0 | 57.8 | 47.6 |
| 656 | 53.1 | 49.0 | 49.3 |
| 1064 | 72.7 | 89.2 | 54.1 |
| 1550 | 84.6 | 55.3 | 99.9 |
| 2500 | 93.3 | 57.7 | 83.7 |

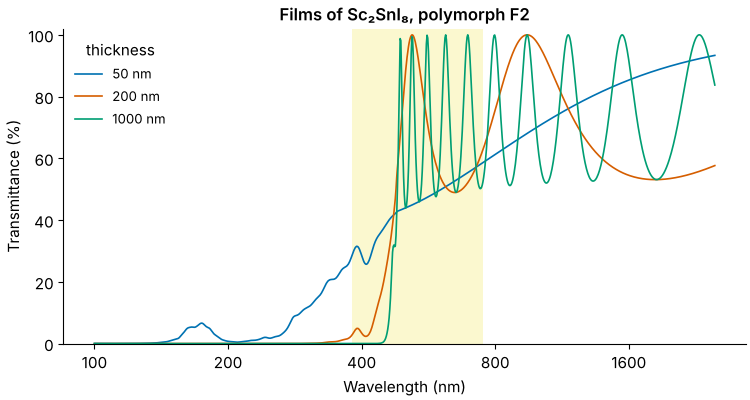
The transmittance of free-standing films of fine grains, with their interference fringes, moved up by 0.68 eV to HSE06's gap. Yellow marks the visible range.

#### Refractive index

Under the gap the principal indices are the roots of the tensor's eigenvalues, and the birefringence is the greatest less the least. The lattice's part, which lowers the index in the infrared, is left out.

| Wavelength (nm) | Least | Middle | Greatest | Mean | Birefringence |
| --- | --- | --- | --- | --- | --- |
| 589 | 2.368 | 2.542 | 2.584 | 2.498 | 0.217 |
| 656 | 2.334 | 2.488 | 2.519 | 2.447 | 0.186 |
| 1064 | 2.260 | 2.378 | 2.397 | 2.345 | 0.138 |
| 1550 | 2.239 | 2.349 | 2.366 | 2.318 | 0.127 |
| 2500 | 2.228 | 2.335 | 2.350 | 2.304 | 0.122 |
| 5000 | 2.223 | 2.328 | 2.343 | 2.298 | 0.120 |

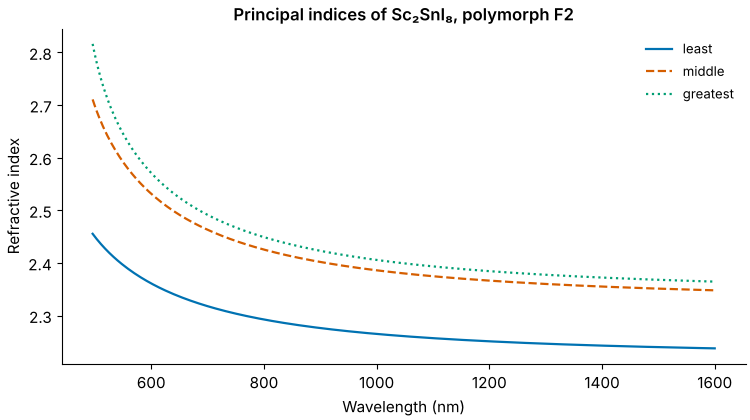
The three principal refractive indices where the crystal doesn't absorb by direct transitions, moved up by 0.68 eV to HSE06's gap. The lattice's part is left out.

Up to 1.95 eV the mean permittivity fits Sellmeier's form n² = 3.0013 + 2.2726 λ²/(λ² − 0.10346), with λ in µm, and misses by 5.0e-04 as a root mean square. From it come the group index, n − λ dn/dλ, and the dispersion of the group velocity, λ³/(2πc²) d²n/dλ². The lattice's part, which turns the dispersion negative in the infrared, is left out.

| Wavelength (nm) | Index | Group index | Dispersion (fs²/mm) |
| --- | --- | --- | --- |
| 656 | 2.448 | 2.835 | 1846 |
| 1064 | 2.346 | 2.453 | 678 |
| 1550 | 2.319 | 2.365 | 400 |
| 2500 | 2.305 | 2.322 | 229 |

#### Excitons

The gap is indirect, so this is the exciton between the two band edges, and not the one that light makes directly. The band structure's run gave the edges' curvatures along x, y and z, as inverse masses in units of the free electron's: 0.315, 0.325, 2.016 for holes and 0.115, 0.100, 0.063 for electrons. Their means are 0.885 and 0.093, so the reduced mass is μ = 1/(0.885 + 0.093) = 1.022. With the electronic permittivity ε = 5.27, the hydrogen model binds an exciton by 13.606 eV × μ/ε² = 500 meV, at a radius of 0.529 Å × ε/μ = 2.7 Å. That radius is under 8 Å, the least at which the model is trusted here, so the number only says that the exciton is tightly bound.

#### As a solar absorber

A film of thickness d with a mirror behind it absorbs the share 1 − exp(−2αd) of each energy in the standard spectrum AM1.5G (ASTM G173, 1000 W/m²), which gives its short-circuit current J. Its dark current is taken as the emission of a perfect absorber with its gap of 2.5692 eV, without spin–orbit coupling, at 300 K: J₀ = 2πq (kT)³ (x² + 2x + 2) exp(−x)/(h³c²) = 1.90e-37 mA/cm², with q the electron's charge and x the gap over kT. So a weak edge lowers the current, and isn't allowed to raise the open-circuit voltage, V = kT ln(J/J₀ + 1)/q. The efficiency is the greatest power on the diode's curve, J × V × the fill factor, over the sunlight's. All the sunlight above the gap would give 5.4 mA/cm² and 11.3%, which is Shockley and Queisser's limit. Defects, reflection and transport are left out.

| Thickness (nm) | J (mA/cm²) | Share of the light above the gap (%) | V (V) | Fill factor | Efficiency (%) |
| --- | --- | --- | --- | --- | --- |
| 50 | 2.69 | 50 | 2.211 | 0.937 | 5.6 |
| 100 | 3.52 | 65 | 2.218 | 0.937 | 7.3 |
| 200 | 4.12 | 76 | 2.222 | 0.937 | 8.6 |
| 500 | 4.62 | 86 | 2.225 | 0.937 | 9.6 |
| 1000 | 4.86 | 90 | 2.227 | 0.937 | 10.1 |
| 2000 | 4.99 | 92 | 2.227 | 0.937 | 10.4 |
| 5000 | 5.04 | 93 | 2.228 | 0.937 | 10.5 |

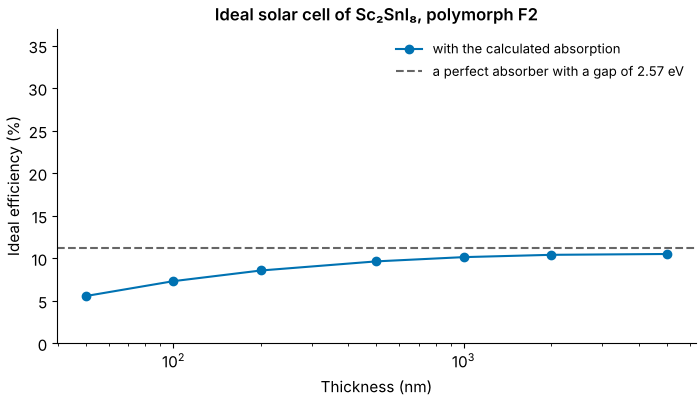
An ideal solar cell's efficiency against the film's thickness, with two passes of the light and a perfect absorber's dark current.

#### Error bars

Each value was found again from the coarser mesh's spectrum, and with the gap raised by its own error bar. Its error bar is the root of the sum of the two changes' squares. That covers the sampling of the Brillouin zone alone. The last column has each value with r²SCAN+rVV10's own gap, and so shows how much it hangs on the functional. Neither covers excitons, local fields or the lattice's motion.

|  | Finer mesh | Coarser mesh | Gap raised by its error bar | ± | With no shift |
| --- | --- | --- | --- | --- | --- |
| Mean electronic permittivity after the shift | 5.273 | 5.241 | 5.255 | 0.037 | 5.868 |
| Least principal permittivity | 4.933 | 4.934 | 4.918 | 0.016 | 5.430 |
| Greatest principal permittivity | 5.478 | 5.410 | 5.458 | 0.071 | 6.136 |
| Mean index at 589 nm | 2.4981 | 2.4823 | 2.4896 | 0.0179 | – |
| Birefringence at 589 nm without local fields | 0.2165 | 0.1757 | 0.2121 | 0.0411 | – |
| Energy at which absorption first reaches 1 per µm (eV) | 2.647 | 2.703 | 2.671 | 0.060 | 1.985 |
| Absorption 0.5 eV above the least direct gap (1/µm) | 14.49 | 16.61 | 14.62 | 2.12 | 11.14 |
| Absorption 1 eV above the least direct gap (1/µm) | 23.30 | 25.76 | 23.46 | 2.47 | 18.65 |
| Ideal solar efficiency of a 500 nm film (%) | 9.64 | 8.60 | 9.19 | 1.13 | 22.23 |
| Ideal solar efficiency of a 2 µm film (%) | 10.41 | 9.99 | 9.92 | 0.64 | 23.77 |
| Solar limit of a perfect absorber with the same gap (%) | 11.27 | 11.27 | 10.79 | 0.48 | 25.23 |
| Reflectance at 589 nm (%) | 18.33 | 18.11 | 18.21 | 0.25 | 24.52 |

The error bar of HSE06's gaps is the 0.0246 eV between its two meshes, and covers the mesh alone.

#### Limits

The shift rests on HSE06. Another hybrid can give another gap, which the error bars don't cover.

The exciton's radius is too small for the hydrogen model, so its binding is only a rough size.

Local fields differ between the axes, so they can change the birefringence by far more than its error bar here. A self-consistent response to a field includes them, and this spectrum doesn't.

Gaussians at a few k-points give the absorption just above the edge as separate bumps, and what they spill under the least direct gap is cut from ε₂ but kept in ε₁. So the onset and any thin film's efficiency are rough.



Further known sources of error: the limited number of empty bands.

## Carrier masses of Sc2SnI8 (F2)

The bands are VASP's, in r²SCAN, with a Hubbard U where the polymorph has one.

The values are those of state F2-1, which stands for the polymorph.

### The bands

The cell, in Å, is the one relaxed in r²SCAN+rVV10, with 44 atoms. Tensors below are in its Cartesian frame, directions in square brackets are the nearest short multiples of its vectors, within 8°, and k-points are fractions of its reciprocal vectors.

```
    7.3734    -0.0025    -0.0004
    2.4272    14.3543     0.0001
    0.0380     5.1317    16.3685
```

The density was found in r²SCAN without spin–orbit coupling, in VASP, with plane waves to 500 eV on a 4×2×2 mesh. rVV10, which serves the forces, is left out.

VASP printed these iterations, with the energy, its change and the residuals:

```
       N       E                     dE             d eps       ncg     rms          rms(c)
DAV:   1    -0.104834061848E+04   -0.10483E+04   -0.11816E+01  8650   0.147E+01    0.746E+00
DAV:   2    -0.104779434784E+04    0.54627E+00   -0.21034E+00 10310   0.909E+00    0.420E+00
DAV:   3    -0.104786608704E+04   -0.71739E-01   -0.65546E-01 10800   0.337E+00    0.197E+00
DAV:   4    -0.104786515055E+04    0.93649E-03   -0.12109E-01 10735   0.282E+00    0.877E-01
DAV:   5    -0.104786468194E+04    0.46861E-03   -0.26667E-02 10160   0.972E-01    0.141E-01
DAV:   6    -0.104786440959E+04    0.27235E-03   -0.30477E-03  9450   0.426E-01    0.131E-01
DAV:   7    -0.104786433999E+04    0.69598E-04   -0.70334E-04  6170   0.206E-01    0.614E-02
DAV:   8    -0.104786405901E+04    0.28099E-03   -0.34590E-04  4815   0.163E-01    0.127E-02
DAV:   9    -0.104786404714E+04    0.11872E-04   -0.10298E-04  4280   0.138E-01    0.746E-03
DAV:  10    -0.104786401545E+04    0.31686E-04   -0.67562E-05  4300   0.107E-01    0.291E-03
DAV:  11    -0.104786400753E+04    0.79213E-05   -0.51407E-05  4320   0.100E-01
   1 F= -.10478640E+04 E0= -.10478640E+04  d E =-.780074E-39
```

Transport needs the bands' slopes within a few kT of each edge, which a uniform mesh smooths over where a valley is narrow. So the levels were found on a 6×4×4 mesh, and its spacing was then halved, up to three times, wherever a band bends sharply near an edge. That gave 72 distinct k-points, 52 of them on the uniform mesh. 22 valence and 27 conduction bands come within 1.2 eV of the edges, and BoltzTraP2 fitted each by a Fourier series that reaches 121 Å in real space. The density, the levels and the fit took 8804 s on 60 CPUs (Intel Xeon).

These are the levels in eV that VASP returned at those k-points, beginning with the nearest to either edge. V1 is the highest valence level and C1 the lowest conduction level.

| k | V3 | V2 | V1 | C1 | C2 | C3 |
| --- | --- | --- | --- | --- | --- | --- |
| (0.5, 0, 0.5) | 2.1880 | 2.2550 | 2.3008 | 4.4874 | 4.5035 | 4.5226 |
| (0.083, −0.125, 0.5) | 2.2623 | 2.5218 | 2.6057 | 4.5332 | 4.5541 | 4.5816 |
| (0.5, 0, 0.25) | 2.1905 | 2.2494 | 2.2920 | 4.4890 | 4.5059 | 4.5277 |
| (0.083, −0.25, 0.5) | 2.2673 | 2.5233 | 2.6051 | 4.5357 | 4.5484 | 4.5852 |
| (0.5, 0.25, 0.25) | 2.1933 | 2.2316 | 2.2764 | 4.4895 | 4.5098 | 4.5173 |
| (0.5, 0, 0) | 2.1929 | 2.2437 | 2.2832 | 4.4899 | 4.5066 | 4.5328 |
| (0.5, 0.25, 0.5) | 2.1918 | 2.2383 | 2.2870 | 4.4899 | 4.5055 | 4.5163 |
| (0, 0, 0.5) | 2.2681 | 2.5384 | 2.6032 | 4.5294 | 4.5598 | 4.5777 |
| (0.5, 0.25, 0) | 2.1956 | 2.2243 | 2.2735 | 4.4917 | 4.5087 | 4.5168 |
| (0.5, 0.5, 0.25) | 2.1751 | 2.2429 | 2.2521 | 4.4931 | 4.5014 | 4.5199 |
| (0.5, 0.5, 0.5) | 2.1730 | 2.2481 | 2.2564 | 4.4931 | 4.5008 | 4.5224 |
| (0, 0.125, 0.5) | 2.2638 | 2.5406 | 2.6011 | 4.5291 | 4.5555 | 4.5805 |
| (0.5, 0.25, −0.25) | 2.1941 | 2.2319 | 2.2836 | 4.4933 | 4.5056 | 4.5165 |
| (0.083, 0, 0.5) | 2.2684 | 2.5265 | 2.5991 | 4.5319 | 4.5561 | 4.5822 |
| (0.5, 0.5, 0) | 2.1744 | 2.2399 | 2.2457 | 4.4964 | 4.4984 | 4.5193 |
| (0, 0.25, 0.5) | 2.2538 | 2.5471 | 2.5950 | 4.5313 | 4.5505 | 4.5853 |
| (0.083, −0.25, 0.375) | 2.2618 | 2.5146 | 2.5935 | 4.5405 | 4.5457 | 4.5889 |
| (0.083, −0.125, −0.375) | 2.2571 | 2.5126 | 2.5899 | 4.5312 | 4.5625 | 4.5886 |
| (0.333, 0.5, −0.25) | 2.2698 | 2.3542 | 2.3863 | 4.5053 | 4.5462 | 4.5503 |
| (0.083, 0.125, 0.5) | 2.2759 | 2.5365 | 2.5874 | 4.5308 | 4.5543 | 4.5868 |
| (0.167, −0.25, 0.5) | 2.2979 | 2.4842 | 2.5868 | 4.5385 | 4.5490 | 4.5877 |
| (0.333, 0, 0.25) | 2.2461 | 2.3322 | 2.4209 | 4.5075 | 4.5332 | 4.5499 |
| (0, 0.125, −0.375) | 2.2602 | 2.5298 | 2.5861 | 4.5333 | 4.5540 | 4.5872 |
| (0, 0, 0.375) | 2.2638 | 2.5273 | 2.5857 | 4.5305 | 4.5606 | 4.5853 |
| (0.333, 0.25, 0.25) | 2.2351 | 2.3404 | 2.4030 | 4.5086 | 4.5264 | 4.5585 |
| (0.333, 0.5, 0.5) | 2.2740 | 2.3620 | 2.3975 | 4.5088 | 4.5317 | 4.5637 |
| (0, 0.375, 0.5) | 2.2443 | 2.5574 | 2.5851 | 4.5341 | 4.5433 | 4.5876 |
| (0.083, 0, 0.375) | 2.2649 | 2.5168 | 2.5839 | 4.5318 | 4.5560 | 4.5908 |
| (0.333, −0.25, −0.25) | 2.2670 | 2.3488 | 2.4141 | 4.5106 | 4.5471 | 4.5501 |
| (0, 0.125, 0.375) | 2.2587 | 2.5291 | 2.5828 | 4.5273 | 4.5633 | 4.5859 |
| (0.333, −0.25, 0.5) | 2.2721 | 2.3540 | 2.4295 | 4.5115 | 4.5332 | 4.5588 |
| (0, 0.25, −0.375) | 2.2506 | 2.5361 | 2.5821 | 4.5382 | 4.5456 | 4.5882 |
| (0.333, 0.25, −0.25) | 2.2396 | 2.3319 | 2.4068 | 4.5122 | 4.5326 | 4.5407 |
| (0.333, 0.25, 0.5) | 2.2462 | 2.3366 | 2.4092 | 4.5123 | 4.5252 | 4.5552 |
| (0.333, 0.25, 0) | 2.2292 | 2.3353 | 2.4008 | 4.5126 | 4.5296 | 4.5461 |
| (0.333, −0.25, 0.25) | 2.2694 | 2.3510 | 2.4130 | 4.5140 | 4.5302 | 4.5477 |
| (0.333, 0, 0) | 2.2374 | 2.3315 | 2.4132 | 4.5148 | 4.5331 | 4.5474 |
| (0.333, 0, 0.5) | 2.2525 | 2.3329 | 2.4349 | 4.5154 | 4.5246 | 4.5492 |
| (0, 0.25, 0.375) | 2.2483 | 2.5356 | 2.5777 | 4.5265 | 4.5607 | 4.5893 |
| (0.167, 0, 0.5) | 2.2693 | 2.4875 | 2.5776 | 4.5381 | 4.5504 | 4.5892 |
| (0.333, 0.5, 0.25) | 2.2688 | 2.3600 | 2.3915 | 4.5181 | 4.5192 | 4.5607 |
| (0, 0.5, 0.5) | 2.2399 | 2.5665 | 2.5761 | 4.5378 | 4.5380 | 4.5886 |
| (0.083, 0.125, −0.375) | 2.2722 | 2.5275 | 2.5752 | 4.5355 | 4.5536 | 4.5933 |
| (0.333, 0.5, 0) | 2.2637 | 2.3515 | 2.3811 | 4.5196 | 4.5260 | 4.5471 |
| (0.333, 0, −0.25) | 2.2449 | 2.3318 | 2.4274 | 4.5202 | 4.5336 | 4.5366 |
| (0, 0.375, −0.375) | 2.2413 | 2.5456 | 2.5734 | 4.5375 | 4.5449 | 4.5893 |
| (0.083, 0.25, 0.5) | 2.2782 | 2.5504 | 2.5728 | 4.5314 | 4.5496 | 4.5895 |
| (0.333, −0.25, 0) | 2.2631 | 2.3465 | 2.3971 | 4.5216 | 4.5280 | 4.5444 |
| (0.083, 0.25, 0.375) | 2.2729 | 2.5404 | 2.5586 | 4.5268 | 4.5586 | 4.5939 |
| (0.083, 0.375, 0.5) | 2.2776 | 2.5568 | 2.5673 | 4.5339 | 4.5451 | 4.5901 |
| (0.167, 0.25, 0.25) | 2.2786 | 2.4978 | 2.5135 | 4.5292 | 4.5597 | 4.6112 |
| (0, 0.25, 0.25) | 2.2377 | 2.5059 | 2.5366 | 4.5298 | 4.5741 | 4.6015 |
| (0.167, 0.5, 0.5) | 2.3066 | 2.5043 | 2.5614 | 4.5410 | 4.5420 | 4.5945 |
| (0.167, 0.5, −0.25) | 2.2974 | 2.4857 | 2.5297 | 4.5335 | 4.5605 | 4.6029 |
| (0.167, −0.25, −0.25) | 2.2861 | 2.4651 | 2.5497 | 4.5337 | 4.5695 | 4.6028 |
| (0.167, 0.5, 0.25) | 2.2930 | 2.4871 | 2.5356 | 4.5344 | 4.5566 | 4.6035 |
| (0.167, 0, 0.25) | 2.2560 | 2.4678 | 2.5409 | 4.5345 | 4.5552 | 4.6001 |
| (0, 0, 0.25) | 2.2539 | 2.4982 | 2.5387 | 4.5347 | 4.5693 | 4.6006 |
| (0, 0.5, 0.25) | 2.2268 | 2.5223 | 2.5321 | 4.5347 | 4.5621 | 4.6001 |
| (0.167, 0.25, 0.5) | 2.2914 | 2.5185 | 2.5420 | 4.5366 | 4.5471 | 4.5955 |
| (0.083, 0.375, −0.375) | 2.2759 | 2.5479 | 2.5557 | 4.5394 | 4.5436 | 4.5946 |
| (0.167, 0, −0.25) | 2.2524 | 2.4690 | 2.5437 | 4.5401 | 4.5637 | 4.5926 |
| (0.167, −0.25, 0.25) | 2.2843 | 2.4670 | 2.5532 | 4.5432 | 4.5491 | 4.5964 |
| (0.167, 0.25, −0.25) | 2.2816 | 2.4954 | 2.5194 | 4.5450 | 4.5522 | 4.5950 |
| (0, 0.25, −0.25) | 2.2413 | 2.5071 | 2.5440 | 4.5456 | 4.5518 | 4.5989 |
| (0.167, 0.25, 0) | 2.2694 | 2.4723 | 2.4903 | 4.5508 | 4.5709 | 4.5914 |
| (0, 0, 0) | 2.2440 | 2.4365 | 2.4616 | 4.5530 | 4.5906 | 4.6050 |
| (0.167, 0, 0) | 2.2399 | 2.4481 | 2.5025 | 4.5531 | 4.5682 | 4.5868 |
| (0.167, −0.25, 0) | 2.2738 | 2.4471 | 2.5118 | 4.5534 | 4.5724 | 4.5802 |
| (0, 0.25, 0) | 2.2280 | 2.4564 | 2.4734 | 4.5547 | 4.5841 | 4.6025 |
| (0.167, 0.5, 0) | 2.2845 | 2.4680 | 2.5007 | 4.5567 | 4.5619 | 4.5973 |
| (0, 0.5, 0) | 2.2106 | 2.4705 | 2.4783 | 4.5652 | 4.5660 | 4.6117 |

BoltzTraP2 returned 2.6068 eV for the valence band's top and 4.4875 eV for the conduction band's bottom. Their difference is a gap of 1.881 eV, against 1.895 eV in the run that relaxed the cell, which had rVV10 and other settings. A semilocal gap is too narrow, and a hybrid functional widens it by mixing in exact exchange. In separate runs in our DFT code, the dielectric-dependent hybrid of r²SCAN made this state's gap 1.137 eV wider than r²SCAN did, so for transport the two sides were moved that much further apart. That matters only for carriers that heat excites across it, and leaves the masses as they are.

A series can swing between its points, so 40 further k-points beside the edges were calculated and kept out of the fit:

| k | V1 calculated | V1 fitted | C1 calculated | C1 fitted |
| --- | --- | --- | --- | --- |
| (0.005, −0.018, 0.489) | 2.6031 | 2.6031 | 4.5288 | 4.5294 |
| (−0.026, −0.013, −0.472) | 2.6015 | 2.6017 | 4.5289 | 4.5294 |
| (−0.016, 0.048, 0.429) | 2.5976 | 2.5975 | 4.5291 | 4.5291 |
| (−0.068, 0.088, −0.443) | 2.6022 | 2.6021 | 4.5325 | 4.5327 |
| (0.005, 0.232, 0.489) | 2.5948 | 2.5947 | 4.5302 | 4.5302 |
| (−0.026, 0.237, −0.472) | 2.6004 | 2.6007 | 4.5332 | 4.5335 |
| (−0.016, 0.298, 0.429) | 2.5892 | 2.5886 | 4.5296 | 4.5297 |
| (−0.068, 0.338, −0.443) | 2.5980 | 2.5959 | 4.5395 | 4.5376 |
| (0.005, 0.482, 0.489) | 2.5760 | 2.5761 | 4.5374 | 4.5376 |
| (−0.026, 0.487, −0.472) | 2.5800 | 2.5768 | 4.5356 | 4.5372 |
| (−0.016, −0.452, 0.429) | 2.5716 | 2.5735 | 4.5363 | 4.5359 |
| (−0.068, −0.412, −0.443) | 2.5712 | 2.5696 | 4.5316 | 4.5328 |
| (0.171, −0.018, 0.489) | 2.5771 | 2.5773 | 4.5376 | 4.5381 |
| (0.14, −0.013, −0.472) | 2.5882 | 2.5881 | 4.5365 | 4.5371 |
| (0.15, 0.048, 0.429) | 2.5744 | 2.5735 | 4.5343 | 4.5345 |
| (0.099, 0.088, −0.443) | 2.5861 | 2.5860 | 4.5345 | 4.5338 |
| (0.171, −0.268, 0.489) | 2.5838 | 2.5838 | 4.5391 | 4.5385 |
| (0.14, −0.263, −0.472) | 2.5953 | 2.5947 | 4.5374 | 4.5378 |
| (0.15, −0.202, 0.429) | 2.5914 | 2.5918 | 4.5399 | 4.5394 |
| (0.099, −0.162, −0.443) | 2.6019 | 2.6021 | 4.5338 | 4.5334 |
| (−0.495, −0.018, −0.011) | 2.2835 | 2.2834 | 4.4898 | 4.4899 |
| (0.474, −0.013, 0.028) | 2.2884 | 2.2877 | 4.4908 | 4.4905 |
| (0.484, 0.048, −0.071) | 2.2879 | 2.2868 | 4.4911 | 4.4905 |
| (0.432, 0.088, 0.057) | 2.3176 | 2.3124 | 4.4914 | 4.4930 |
| (−0.495, −0.018, 0.239) | 2.2922 | 2.2921 | 4.4896 | 4.4895 |
| (0.474, −0.013, 0.278) | 2.2979 | 2.2974 | 4.4873 | 4.4887 |
| (0.484, 0.048, 0.179) | 2.2896 | 2.2889 | 4.4876 | 4.4888 |
| (0.432, 0.088, 0.307) | 2.3229 | 2.3197 | 4.4896 | 4.4909 |
| (−0.495, −0.018, 0.489) | 2.3010 | 2.3009 | 4.4878 | 4.4875 |
| (0.474, −0.013, −0.472) | 2.3055 | 2.3053 | 4.4889 | 4.4886 |
| (0.484, 0.048, 0.429) | 2.3012 | 2.3009 | 4.4880 | 4.4878 |
| (0.432, 0.088, −0.443) | 2.3301 | 2.3278 | 4.4963 | 4.4949 |
| (−0.495, 0.232, 0.239) | 2.2770 | 2.2782 | 4.4894 | 4.4894 |
| (0.474, 0.237, 0.278) | 2.2866 | 2.2833 | 4.4889 | 4.4897 |
| (0.484, 0.298, 0.179) | 2.2736 | 2.2698 | 4.4900 | 4.4907 |
| (0.432, 0.338, 0.307) | 2.3016 | 2.2940 | 4.4948 | 4.4950 |
| (−0.495, 0.232, 0.489) | 2.2884 | 2.2894 | 4.4900 | 4.4895 |
| (0.474, 0.237, −0.472) | 2.2948 | 2.2925 | 4.4920 | 4.4908 |
| (0.484, 0.298, 0.429) | 2.2822 | 2.2785 | 4.4907 | 4.4906 |
| (0.432, 0.338, −0.443) | 2.3062 | 2.2984 | 4.4952 | 4.4948 |

Over all the bands, weighted by how near each level is to its edge, the root mean square miss is 1.8 meV. The series overshoots the calculated edges by 1 meV at most.

### Valleys and band edges

A valley is a minimum of a band's distance from the gap. Minima with a barrier of under 15 meV between them count as one valley, which is placed at a point of symmetry if it holds one, and its depth is that of its lowest point. These lie within 0.3 eV of their edge. Copies are those that symmetry makes, less any that are joined in that way, and more copies or bands hold more carriers at the same energy.

| Carriers | k | Depth (eV) | Copies | Bands |
| --- | --- | --- | --- | --- |
| holes | (0, 0, 0.5) | 0.000 | 1 | 1 |
| holes | (0, 0.5, 0.5) | 0.040 | 1 | 1 |
| holes | (0.217, −0.417, 0.5) | 0.291 | 2 | 1 |
| electrons | (0.5, 0, 0.5) | 0.000 | 1 | 1 |
| electrons | (0.5, 0.5, 0) | 0.011 | 1 | 1 |
| electrons | (0.5, 0.5, 0) | 0.028 | 1 | 1 |
| electrons | (0.5, 0, 0.5) | 0.040 | 1 | 1 |
| electrons | (0, 0, 0.5) | 0.101 | 1 | 1 |
| electrons | (0.5, 0, 0) | 0.149 | 1 | 1 |
| electrons | (0.5, 0, 0) | 0.167 | 1 | 2 |
| electrons | (0.5, 0.5, 0) | 0.190 | 1 | 1 |
| electrons | (0, 0.5, 0) | 0.288 | 1 | 2 |

The highest valence band is 0.36 eV wide among the calculated points, and the lowest conduction band 0.08 eV.

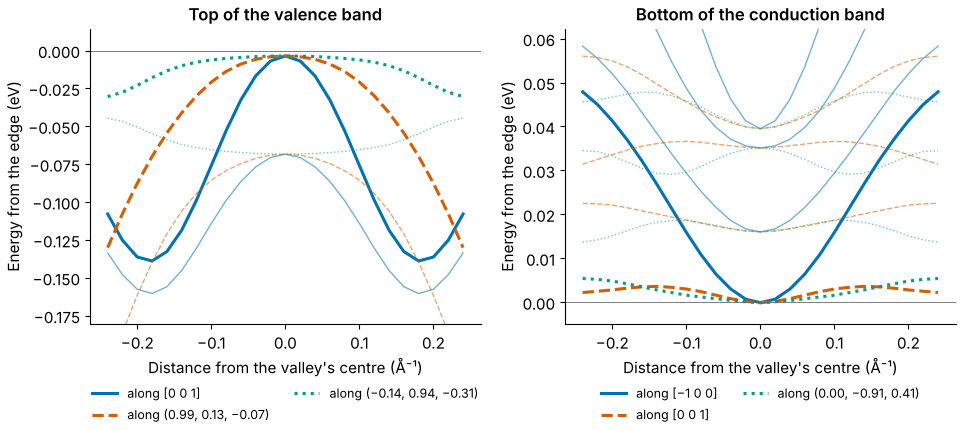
The interpolated bands of Sc2SnI8 (F2) near each edge, in r²SCAN, along the three principal axes of that side's conductivity. Thick lines are the band at the edge, and thin ones any of the next three that come into view. The two panels have their own scales.

The band at the holes' edge, in eV from that edge, through k = (0, 0, 0.5):

| Distance (Å⁻¹) | Along [0 0 1] | Along (0.99, 0.13, −0.07) | Along (−0.14, 0.94, −0.31) |
| --- | --- | --- | --- |
| −0.24 | −0.1079 | −0.1301 | −0.0304 |
| −0.22 | −0.1252 | −0.1077 | −0.0275 |
| −0.20 | −0.1363 | −0.0876 | −0.0230 |
| −0.18 | −0.1389 | −0.0699 | −0.0179 |
| −0.16 | −0.1327 | −0.0544 | −0.0134 |
| −0.14 | −0.1186 | −0.0411 | −0.0100 |
| −0.12 | −0.0987 | −0.0299 | −0.0077 |
| −0.10 | −0.0759 | −0.0208 | −0.0062 |
| −0.08 | −0.0529 | −0.0138 | −0.0052 |
| −0.06 | −0.0325 | −0.0089 | −0.0045 |
| −0.04 | −0.0167 | −0.0058 | −0.0040 |
| −0.02 | −0.0069 | −0.0041 | −0.0037 |
| 0.00 | −0.0036 | −0.0036 | −0.0036 |
| 0.02 | −0.0069 | −0.0041 | −0.0037 |
| 0.04 | −0.0167 | −0.0058 | −0.0040 |
| 0.06 | −0.0325 | −0.0089 | −0.0045 |
| 0.08 | −0.0529 | −0.0138 | −0.0052 |
| 0.10 | −0.0759 | −0.0208 | −0.0062 |
| 0.12 | −0.0987 | −0.0299 | −0.0077 |
| 0.14 | −0.1186 | −0.0411 | −0.0100 |
| 0.16 | −0.1327 | −0.0544 | −0.0134 |
| 0.18 | −0.1389 | −0.0699 | −0.0179 |
| 0.20 | −0.1363 | −0.0876 | −0.0230 |
| 0.22 | −0.1252 | −0.1077 | −0.0275 |
| 0.24 | −0.1079 | −0.1301 | −0.0304 |

Its rise is its mean move away from the gap at ±0.04 Å⁻¹, and a parabola has m/mₑ = 3.81 eV Å² × k² over that rise. These masses are the fitted series' at this one point, and the next section's average over all the warm carriers. A rise that is smaller than the fit's miss of 1.8 meV gives only a rough one.

| Along | Rise (meV) | Mass (mₑ) |
| --- | --- | --- |
| [0 0 1] | 13.10 | 0.47 |
| (0.99, 0.13, −0.07) | 2.20 | 2.8 |
| (−0.14, 0.94, −0.31) | 0.40 | 15 |

The band at the electrons' edge, in eV from that edge, through k = (0.5, 0, 0.5):

| Distance (Å⁻¹) | Along [−1 0 0] | Along [0 0 1] | Along (0.00, −0.91, 0.41) |
| --- | --- | --- | --- |
| −0.24 | 0.0479 | 0.0022 | 0.0054 |
| −0.22 | 0.0450 | 0.0025 | 0.0052 |
| −0.20 | 0.0413 | 0.0028 | 0.0048 |
| −0.18 | 0.0370 | 0.0032 | 0.0042 |
| −0.16 | 0.0322 | 0.0035 | 0.0035 |
| −0.14 | 0.0269 | 0.0036 | 0.0028 |
| −0.12 | 0.0214 | 0.0034 | 0.0022 |
| −0.10 | 0.0159 | 0.0030 | 0.0016 |
| −0.08 | 0.0108 | 0.0024 | 0.0012 |
| −0.06 | 0.0064 | 0.0016 | 0.0008 |
| −0.04 | 0.0030 | 0.0008 | 0.0004 |
| −0.02 | 0.0007 | 0.0002 | 0.0001 |
| 0.00 | −0.0001 | −0.0001 | −0.0001 |
| 0.02 | 0.0007 | 0.0002 | 0.0001 |
| 0.04 | 0.0030 | 0.0008 | 0.0004 |
| 0.06 | 0.0064 | 0.0016 | 0.0008 |
| 0.08 | 0.0108 | 0.0024 | 0.0012 |
| 0.10 | 0.0159 | 0.0030 | 0.0016 |
| 0.12 | 0.0214 | 0.0034 | 0.0022 |
| 0.14 | 0.0269 | 0.0036 | 0.0028 |
| 0.16 | 0.0322 | 0.0035 | 0.0035 |
| 0.18 | 0.0370 | 0.0032 | 0.0042 |
| 0.20 | 0.0413 | 0.0028 | 0.0048 |
| 0.22 | 0.0450 | 0.0025 | 0.0052 |
| 0.24 | 0.0479 | 0.0022 | 0.0054 |

Its rises and masses are found in the same way. A rise that is smaller than the fit's miss gives only a rough mass.

| Along | Rise (meV) | Mass (mₑ) |
| --- | --- | --- |
| [−1 0 0] | 3.10 | 2.0 |
| [0 0 1] | 0.90 | 6.8 |
| (0.00, −0.91, 0.41) | 0.50 | 12 |

### Effective masses

The mass that counts for conduction averages over every valley and band that the carriers occupy. With one time τ between collisions, σ = ne²τ/m, so the calculated σ/τ and n give the tensor 1/m without any knowledge of τ.

For holes at 300 K, BoltzTraP2 returned these densities and conductivities, with σ/τ in 10¹⁶ S/(m s):

| Fermi level into the band (eV) | Holes per cm³ | xx | xy | xz | yy | yz | zz |
| --- | --- | --- | --- | --- | --- | --- | --- |
| −0.230 | 1.19×10¹⁶ | 0.0195 | 0.0023 | −0.0002 | 0.0078 | 0.0101 | 0.0349 |
| −0.210 | 2.58×10¹⁶ | 0.0422 | 0.0050 | −0.0005 | 0.0169 | 0.0218 | 0.0757 |
| −0.190 | 5.59×10¹⁶ | 0.0914 | 0.0107 | −0.0010 | 0.0366 | 0.0473 | 0.1641 |
| −0.170 | 1.21×10¹⁷ | 0.1981 | 0.0233 | −0.0022 | 0.0794 | 0.1025 | 0.3556 |
| −0.150 | 2.62×10¹⁷ | 0.4292 | 0.0504 | −0.0048 | 0.1719 | 0.2221 | 0.7702 |
| −0.130 | 5.68×10¹⁷ | 0.9294 | 0.1089 | −0.0103 | 0.3720 | 0.4806 | 1.6667 |
| −0.110 | 1.23×10¹⁸ | 2.0095 | 0.2347 | −0.0223 | 0.8033 | 1.0381 | 3.5997 |
| −0.090 | 2.65×10¹⁸ | 4.3327 | 0.5030 | −0.0479 | 1.7267 | 2.2334 | 7.7419 |
| −0.070 | 5.67×10¹⁸ | 9.2854 | 1.0637 | −0.1018 | 3.6766 | 4.7640 | 16.5039 |
| −0.050 | 1.20×10¹⁹ | 19.6572 | 2.1902 | −0.2118 | 7.6788 | 9.9863 | 34.5512 |
| −0.030 | 2.48×10¹⁹ | 40.6476 | 4.2813 | −0.4225 | 15.4526 | 20.2393 | 69.8472 |
| −0.010 | 4.90×10¹⁹ | 80.7298 | 7.6382 | −0.7836 | 29.1606 | 38.6691 | 132.8360 |
| +0.010 | 9.12×10¹⁹ | 151.1870 | 11.8723 | −1.3022 | 50.0631 | 67.5913 | 230.5000 |

Between those rows, the 1.0×10¹⁷ holes per cm³ of a net doping of 10¹⁷ have this σ/τ, in the same unit:

```
    0.1636     0.0192    -0.0018
    0.0192     0.0655     0.0846
   -0.0018     0.0846     0.2936
```

Dividing by ne²/mₑ = 0.2818, also in that unit, gives 1/m in 1/mₑ:

```
    0.580     0.068    -0.006
    0.068     0.233     0.300
   -0.006     0.300     1.042
```

Its principal masses are 0.88 along [0 0 1], 1.7 along (0.99, 0.13, −0.07) and 8.1 along (−0.14, 0.94, −0.31). The conductivity mass of grains side by side is their harmonic mean, 1.62 mₑ. The Fermi level lies 0.175 eV from the edge, inside the gap, where one parabolic band of free electrons would hold 2.89×10¹⁶ per cm³. The density-of-states mass is therefore (1.00×10¹⁷/2.89×10¹⁶)^(2/3) = 2.29 mₑ.

With four different tenths of the k-points left out of the fit, though never the two at the edges, the conductivity mass is 1.624, 1.622, 1.608 and 1.642. Its largest change, 0.025 mₑ, is taken as the error from the sampling.

For electrons at 300 K, BoltzTraP2 returned these densities and conductivities, with σ/τ in 10¹⁶ S/(m s):

| Fermi level into the band (eV) | Electrons per cm³ | xx | xy | xz | yy | yz | zz |
| --- | --- | --- | --- | --- | --- | --- | --- |
| −0.280 | 1.47×10¹⁶ | 0.0075 | 0.0000 | 0.0001 | 0.0007 | 0.0004 | 0.0014 |
| −0.260 | 3.18×10¹⁶ | 0.0162 | 0.0001 | 0.0002 | 0.0015 | 0.0009 | 0.0030 |
| −0.240 | 6.89×10¹⁶ | 0.0352 | 0.0002 | 0.0005 | 0.0033 | 0.0019 | 0.0066 |
| −0.220 | 1.49×10¹⁷ | 0.0762 | 0.0005 | 0.0010 | 0.0071 | 0.0040 | 0.0143 |
| −0.200 | 3.24×10¹⁷ | 0.1652 | 0.0010 | 0.0022 | 0.0153 | 0.0087 | 0.0310 |
| −0.180 | 7.02×10¹⁷ | 0.3579 | 0.0021 | 0.0048 | 0.0331 | 0.0189 | 0.0671 |
| −0.160 | 1.52×10¹⁸ | 0.7754 | 0.0046 | 0.0104 | 0.0718 | 0.0409 | 0.1454 |
| −0.140 | 3.29×10¹⁸ | 1.6784 | 0.0100 | 0.0225 | 0.1554 | 0.0886 | 0.3149 |
| −0.120 | 7.12×10¹⁸ | 3.6275 | 0.0217 | 0.0487 | 0.3358 | 0.1917 | 0.6813 |
| −0.100 | 1.54×10¹⁹ | 7.8131 | 0.0470 | 0.1056 | 0.7236 | 0.4137 | 1.4709 |
| −0.080 | 3.30×10¹⁹ | 16.7065 | 0.1018 | 0.2283 | 1.5483 | 0.8886 | 3.1615 |
| −0.060 | 7.02×10¹⁹ | 35.1866 | 0.2204 | 0.4921 | 3.2659 | 1.8892 | 6.7312 |

Between those rows, the 1.0×10¹⁷ electrons per cm³ of a net doping of 10¹⁷ have this σ/τ, in the same unit:

```
    0.050997     0.000303     0.000682
    0.000303     0.004720     0.002690
    0.000682     0.002690     0.009558
```

Dividing by ne²/mₑ = 0.2818, also in that unit, gives 1/m in 1/mₑ:

```
    0.18097     0.00108     0.00242
    0.00108     0.01675     0.00955
    0.00242     0.00955     0.03392
```

Its principal masses are 5.5 along [1 0 0], 26 along [0 0 1] and over 30 along (0.00, 0.91, −0.41). The conductivity mass of grains side by side is their harmonic mean, 13.0 mₑ. The Fermi level lies 0.230 eV from the edge, inside the gap, where one parabolic band of free electrons would hold 3.38×10¹⁵ per cm³. The density-of-states mass is therefore (1.00×10¹⁷/3.38×10¹⁵)^(2/3) = 9.56 mₑ.

With four different tenths of the k-points left out of the fit, though never the two at the edges, the conductivity mass is 13.36, 13.10, 13.13 and 13.12. Its largest change, 0.40 mₑ, is taken as the error from the sampling. BoltzTraP2's four fits and sums, for both carriers, took 22 s on 4 CPUs (Intel Xeon @ 2.80GHz).

Hotter carriers reach further from the edge, where a band is no longer a parabola and other valleys begin:

| Carriers | T (K) | Lightest | Middle | Heaviest | Conductivity mass | Density-of-states mass |
| --- | --- | --- | --- | --- | --- | --- |
| holes | 300 | 0.876 | 1.70 | 8.10 | 1.62 | 2.29 |
| holes | 600 | 1.70 | 1.73 | 15.0 | 2.43 | 2.34 |
| holes | 900 | 1.88 | 2.90 | 22.0 | 3.25 | 2.28 |
| electrons | 300 | 5.52 | 26.2 | over 30 | 13.0 | 9.56 |
| electrons | 600 | 9.66 | over 30 | over 30 | 21.1 | 8.20 |
| electrons | 900 | 14.5 | over 30 | over 30 | 29.8 | 7.28 |

### The undoped crystal

A band holds carriers as N = 2(m kT/2πħ²)^(3/2) levels at its edge would, with m the density-of-states mass above. Heat then excites nᵢ = √(N_c N_v) exp(−E_g/2kT) of each kind. The gap is 1.881 + 1.137 = 3.018 eV, with the correction from the dielectric-dependent hybrid of r²SCAN, and is kept at its value for atoms at rest. Hybrids differ in how much exact exchange they mix in, and so in the gap. In the calculation of this polymorph's optics, HSE06 widens it by 2.569 − 1.889 = 0.680 eV. That would multiply nᵢ at 300 K by exp((1.137 − 0.680) eV/2kT), which is about 6900, and shows how uncertain nᵢ is.

| T (K) | N_c (per cm³) | N_v (per cm³) | E_g/2kT | nᵢ (per cm³) | Fermi level above the valence top (eV) |
| --- | --- | --- | --- | --- | --- |
| 300 | 7.42×10²⁰ | 8.70×10¹⁹ | 58.36 | 1.14×10⁻⁵ | 1.481 |
| 600 | 1.67×10²¹ | 2.55×10²⁰ | 29.18 | 1.38×10⁸ | 1.460 |
| 900 | 2.56×10²¹ | 4.49×10²⁰ | 19.45 | 3.81×10¹² | 1.441 |

### The Hall effect

With one kind of carrier alone, a Hall measurement gives n/r in place of the carriers' density n. With one time between collisions, the factor r is 1 for a single parabolic band, and departs from it where bands are warped or where light and heavy carriers conduct together. The sums were taken on a mesh of 75×35×33. For each carrier, S is the sum of v²(−∂f/∂E) along an axis, in 1/mₑ, and A is that of the slopes times the band's curvature in the plane of two axes, in 1/mₑ². For a field along axis 3, r₃ = A₁₂/(S₁S₂), and likewise for the others. None is given where the carriers would have to move along an axis with a mass over 3, since they would hop. A time that changes with energy would raise r. The fit and these sums took 11 s on 16 CPUs (AMD EPYC).

For holes, axes 1, 2 and 3 lie along [0 0 1], (0.99, 0.13, −0.07) and (−0.14, 0.94, −0.31).

| T (K) | Per cm³ | S₁ | S₂ | S₃ | A₂₃ | A₁₃ | A₁₂ | r₃ |
| --- | --- | --- | --- | --- | --- | --- | --- | --- |
| 300 | 10¹⁷ | 1.142 | 0.5898 | 0.1235 | 0.07979 | 0.1449 | 0.5705 | 0.85 |
| 300 | 10¹⁹ | 1.124 | 0.5898 | 0.1211 | 0.07861 | 0.1394 | 0.5587 | 0.84 |
| 300 | 10²⁰ | 0.9704 | 0.5911 | 0.1027 | 0.06917 | 0.09877 | 0.4636 | 0.81 |
| 600 | 10¹⁷ | 0.5818 | 0.5798 | 0.07234 | 0.04466 | 0.05137 | 0.2727 | 0.81 |
| 600 | 10¹⁹ | 0.5744 | 0.5797 | 0.07166 | 0.04420 | 0.05014 | 0.2688 | 0.81 |
| 600 | 10²⁰ | 0.5106 | 0.5783 | 0.06605 | 0.04019 | 0.04024 | 0.2355 | 0.80 |
| 900 | 10¹⁷ | 0.3455 | 0.5231 | 0.05332 | 0.02775 | 0.02551 | 0.1582 | 0.88 |
| 900 | 10¹⁹ | 0.3418 | 0.5225 | 0.05301 | 0.02750 | 0.02506 | 0.1564 | 0.88 |
| 900 | 10²⁰ | 0.3098 | 0.5172 | 0.05041 | 0.02529 | 0.02130 | 0.1407 | 0.88 |

### Limits

A mass's error bar is its largest change when a tenth of the k-points is left out of the fit. That covers the sampling alone, and not the functional or the model. Along (−0.14, 0.94, −0.31) the holes' mass is over 3, so their motion that way would be by hopping, and band transport's values along it aren't to be believed. Two of the electrons' bands meet within 0.1 eV of the edge. The series rounds such a crossing, which can move the mass by more than its error bar. Spin–orbit coupling is left out of F2-1, though heavy elements make up much of a band edge in the run that relaxed the cell, so that side's mass is uncertain. No Boltzmann mobility is given for holes. It would need the static permittivity and the elastic constants of this cell from DFT. No Boltzmann mobility is given for electrons. The electrons' conductivity mass is over 3 electron masses, so they would go only about an atomic spacing between collisions, and band transport doesn't describe them. Whether the crystal can be doped is a question for its defects.

## Thermoelectric transport in Sc2SnI8 (F2)

The bands are VASP's, in r²SCAN, with a Hubbard U where the polymorph has one.

The values are those of state F2-1, which stands for the polymorph. The bands, and any rates of scattering, are those of the calculation of the carriers.

### From the bands alone

The Seebeck coefficient S is the mean entropy that a carrier takes with it, over its charge. It depends on how the time between collisions changes with energy, and not on its size, so with few carriers, all of one kind, the bands nearly settle it. Rigid bands are filled to each doping. Two simple models show how much it hangs on the scattering: one time for all carriers, and a rate in proportion to the density of states, as sound waves give. σ/τ is the conductivity for each second of that one time. A mean S is tr(σS)/tr σ, in which each direction counts by its conductivity, so off-diagonal terms can put it outside the three entries shown. The second model's rate can turn the sign of S, which is that model's doing and no prediction. Where heat excites about as many carriers as the doping gives, electrons and holes cancel in S, which then hangs on the gap and on the ratio of their times.

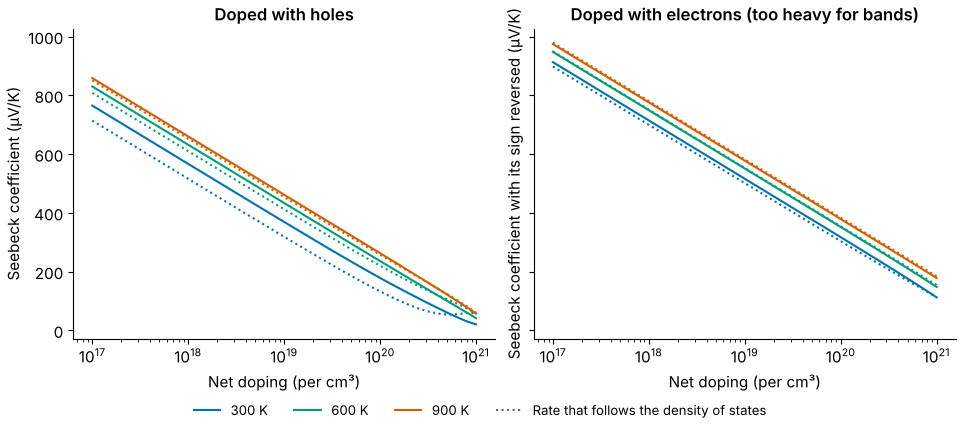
The Seebeck coefficient of Sc2SnI8 (F2) from its bands alone, for grains side by side. Solid lines give every carrier the same time between collisions, and dotted ones a rate of scattering in proportion to the density of states. Where the carriers are too heavy for bands, the values are only formal.

With holes, BoltzTraP2's sums give the following, with S in μV/K:

| T (K) | Net doping per cm³ | Fermi level into the band (eV) | S xx | S yy | S zz | Mean S | Mean S in the second model | σ/τ (S/(m s)) |
| --- | --- | --- | --- | --- | --- | --- | --- | --- |
| 300 | 10¹⁷ | −0.175 | +821 | +737 | +741 | +765 | +714 | 1.74×10¹⁵ |
| 300 | 3×10¹⁷ | −0.147 | +727 | +642 | +646 | +670 | +620 | 5.23×10¹⁵ |
| 300 | 10¹⁸ | −0.115 | +623 | +539 | +543 | +567 | +516 | 1.74×10¹⁶ |
| 300 | 3×10¹⁸ | −0.087 | +529 | +444 | +448 | +472 | +422 | 5.21×10¹⁶ |
| 300 | 10¹⁹ | −0.055 | +426 | +341 | +345 | +369 | +319 | 1.72×10¹⁷ |
| 300 | 3×10¹⁹ | −0.024 | +333 | +248 | +250 | +276 | +227 | 5.05×10¹⁷ |
| 300 | 10²⁰ | +0.013 | +234 | +149 | +148 | +179 | +133 | 1.56×10¹⁸ |
| 300 | 3×10²⁰ | +0.058 | +150 | +67 | +52 | +96 | +67 | 3.85×10¹⁸ |
| 300 | 10²¹ | +0.146 | +52 | −26 | −118 | +20 | +59 | 7.20×10¹⁸ |
| 600 | 10¹⁷ | −0.406 | +880 | +803 | +784 | +830 | +809 | 1.16×10¹⁵ |
| 600 | 3×10¹⁷ | −0.349 | +785 | +708 | +689 | +736 | +714 | 3.48×10¹⁵ |
| 600 | 10¹⁸ | −0.286 | +682 | +604 | +585 | +632 | +610 | 1.16×10¹⁶ |
| 600 | 3×10¹⁸ | −0.229 | +587 | +510 | +491 | +537 | +516 | 3.47×10¹⁶ |
| 600 | 10¹⁹ | −0.167 | +483 | +406 | +387 | +434 | +412 | 1.15×10¹⁷ |
| 600 | 3×10¹⁹ | −0.109 | +388 | +311 | +291 | +339 | +319 | 3.41×10¹⁷ |
| 600 | 10²⁰ | −0.041 | +284 | +209 | +185 | +236 | +220 | 1.08×10¹⁸ |
| 600 | 3×10²⁰ | +0.029 | +187 | +117 | +80 | +143 | +139 | 2.87×10¹⁸ |
| 600 | 10²¹ | +0.146 | +67 | +44 | −76 | +42 | +57 | 6.39×10¹⁸ |
| 900 | 10¹⁷ | −0.652 | +894 | +851 | +806 | +859 | +851 | 8.66×10¹⁴ |
| 900 | 3×10¹⁷ | −0.567 | +799 | +757 | +711 | +764 | +756 | 2.60×10¹⁵ |
| 900 | 10¹⁸ | −0.474 | +695 | +653 | +608 | +660 | +652 | 8.65×10¹⁵ |
| 900 | 3×10¹⁸ | −0.388 | +600 | +558 | +513 | +566 | +558 | 2.59×10¹⁶ |
| 900 | 10¹⁹ | −0.294 | +497 | +455 | +409 | +462 | +454 | 8.62×10¹⁶ |
| 900 | 3×10¹⁹ | −0.208 | +401 | +361 | +313 | +367 | +360 | 2.56×10¹⁷ |
| 900 | 10²⁰ | −0.110 | +296 | +259 | +207 | +263 | +258 | 8.24×10¹⁷ |
| 900 | 3×10²⁰ | −0.012 | +197 | +170 | +104 | +167 | +166 | 2.24×10¹⁸ |
| 900 | 10²¹ | +0.132 | +75 | +106 | −33 | +58 | +61 | 5.31×10¹⁸ |

With four different tenths of the k-points left out of the fit, the mean S at 300 K and 10¹⁹ holes per cm³ is +369.3, +368.7, +368.7 and +368.9.

With electrons, which are too heavy for band transport, so that these are formal values, BoltzTraP2's sums give the following, with S in μV/K:

| T (K) | Net doping per cm³ | Fermi level into the band (eV) | S xx | S yy | S zz | Mean S | Mean S in the second model | σ/τ (S/(m s)) |
| --- | --- | --- | --- | --- | --- | --- | --- | --- |
| 300 | 10¹⁷ | −0.230 | −905 | −906 | −957 | −913 | −898 | 2.18×10¹⁴ |
| 300 | 3×10¹⁷ | −0.202 | −810 | −811 | −862 | −818 | −803 | 6.53×10¹⁴ |
| 300 | 10¹⁸ | −0.171 | −707 | −708 | −758 | −715 | −700 | 2.18×10¹⁵ |
| 300 | 3×10¹⁸ | −0.142 | −612 | −613 | −664 | −620 | −605 | 6.52×10¹⁵ |
| 300 | 10¹⁹ | −0.111 | −508 | −509 | −560 | −516 | −501 | 2.17×10¹⁶ |
| 300 | 3×10¹⁹ | −0.083 | −413 | −414 | −465 | −421 | −407 | 6.49×10¹⁶ |
| 300 | 10²⁰ | −0.050 | −309 | −310 | −360 | −317 | −304 | 2.13×10¹⁷ |
| 300 | 3×10²⁰ | −0.019 | −213 | −215 | −263 | −221 | −211 | 6.15×10¹⁷ |
| 300 | 10²¹ | +0.022 | −104 | −106 | −148 | −112 | −113 | 1.76×10¹⁸ |
| 600 | 10¹⁷ | −0.503 | −937 | −947 | −985 | −948 | −950 | 1.34×10¹⁴ |
| 600 | 3×10¹⁷ | −0.446 | −842 | −853 | −891 | −853 | −855 | 4.01×10¹⁴ |
| 600 | 10¹⁸ | −0.384 | −739 | −749 | −787 | −749 | −751 | 1.34×10¹⁵ |
| 600 | 3×10¹⁸ | −0.327 | −644 | −654 | −692 | −655 | −657 | 4.01×10¹⁵ |
| 600 | 10¹⁹ | −0.264 | −540 | −551 | −589 | −551 | −553 | 1.34×10¹⁶ |
| 600 | 3×10¹⁹ | −0.207 | −445 | −456 | −494 | −456 | −458 | 3.99×10¹⁶ |
| 600 | 10²⁰ | −0.144 | −341 | −352 | −390 | −352 | −354 | 1.31×10¹⁷ |
| 600 | 3×10²⁰ | −0.084 | −244 | −256 | −294 | −256 | −259 | 3.81×10¹⁷ |
| 600 | 10²¹ | −0.012 | −134 | −150 | −187 | −148 | −154 | 1.12×10¹⁸ |
| 900 | 10¹⁷ | −0.787 | −961 | −980 | −1011 | −975 | −979 | 9.47×10¹³ |
| 900 | 3×10¹⁷ | −0.702 | −866 | −885 | −916 | −880 | −884 | 2.84×10¹⁴ |
| 900 | 10¹⁸ | −0.609 | −762 | −782 | −812 | −776 | −781 | 9.47×10¹⁴ |
| 900 | 3×10¹⁸ | −0.523 | −668 | −687 | −718 | −681 | −686 | 2.84×10¹⁵ |
| 900 | 10¹⁹ | −0.430 | −564 | −583 | −614 | −578 | −582 | 9.46×10¹⁵ |
| 900 | 3×10¹⁹ | −0.345 | −469 | −488 | −519 | −483 | −488 | 2.83×10¹⁶ |
| 900 | 10²⁰ | −0.250 | −365 | −385 | −415 | −379 | −384 | 9.34×10¹⁶ |
| 900 | 3×10²⁰ | −0.162 | −269 | −290 | −320 | −284 | −289 | 2.72×10¹⁷ |
| 900 | 10²¹ | −0.058 | −162 | −186 | −215 | −178 | −184 | 8.20×10¹⁷ |

With four different tenths of the k-points left out of the fit, the mean S at 300 K and 10¹⁹ electrons per cm³ is −517.0, −515.6, −516.1 and −516.2.

### Limits

The error bar on a Seebeck coefficient from the bands alone is its largest change when a tenth of the k-points is left out of the fit. That covers the sampling alone, and not the functional or the model. Along (−0.14, 0.94, −0.31) the holes' mass is over 3, so their motion that way would be by hopping, and band transport's values along it aren't to be believed. Two of the electrons' bands meet within 0.1 eV of the edge. The series rounds such a crossing, which can move the mass by more than its error bar. Spin–orbit coupling is left out of F2-1, though heavy elements make up much of a band edge in the run that relaxed the cell, so that side's mass is uncertain. No power factor is given for holes. It would need the static permittivity and the elastic constants of this cell from DFT. No power factor is given for electrons. The electrons' conductivity mass is over 3 electron masses, so they would go only about an atomic spacing between collisions, and band transport doesn't describe them. The electrons are so heavy that they may hop, and the Seebeck coefficient of a band then doesn't apply. The bands are taken as rigid, and as they are at 0 K. Whether the crystal can be doped so far, or survives these temperatures, isn't decided here.
